# Simulated properties of Mg2SbP3O12, polymorph S3

The nominal charges in Mg2SbP3O12 are Mg +2, Sb +5, P +5 and O -2. A structure search gave the polymorphs and their orderings their names. “The learned potential” is the interatomic potential of that search. Our DFT code, like VASP, is a plane-wave DFT code. These logs supplement a report on the compound, whose other calculations supply the inputs that aren't derived here.

S3, an ordered state, as relaxed in r²SCAN+rVV10 with no U, in fractional coordinates:
C2/c; a 9.659, b 16.101, c 6.162, α 90.0, β 114.0, γ 90.0
Mg 8f 0.649 0.574 0.483
Sb 4e 0.000 0.715 0.250
P 4e 0.500 0.844 0.250
P 8f 0.818 0.884 0.009
O 8f 0.857 0.607 0.641
O 8f 0.579 0.608 0.123
O 8f 0.488 0.779 0.432
O 8f 0.652 0.875 0.827
O 8f 0.850 0.807 0.175
O 8f 0.836 0.960 0.163
Mg has 5 O at 1.92–2.20 Å; Sb has 6 O at 1.92–1.99 Å; P has 4 O at 1.49–1.58 Å.
By those neighbours, the Mg polyhedra share corners and edges with one another and form chains; no two Sb share an anion; no two P share an anion. All the bonds between cations and anions together form a three-dimensional network.

A calculation below may use another cell or other axes, or relax the structure again.

## Charges and bonding of Mg2SbP3O12 in polymorph S3

It is one ordered structure, in space group C2/c.

Bader's analysis divides space at the surfaces across which the electron density has no gradient, so that each nucleus has a basin. The basins were found in the density of all electrons, rebuilt from the projector-augmented waves, with the weights of Yu and Trinkle in critic2. The smooth valence density was then added up in them, since a grid can't resolve the cusps at the nuclei.

The cell has 36 atoms, and these vectors in Å, which fix the axes x, y and z and all fractional coordinates: a₁ = (2.5064, 0.0000, -5.6296); a₂ = (-7.1522, 0.0000, -5.6305); a₃ = (-4.8293, 8.0507, -0.0004). The density is that of r²SCAN+rVV10 in VASP at 600 eV, on a 3×2×2 mesh of k-points, and is tabulated on a grid of 108×160×160 points.

```
       N       E                     dE             d eps       ncg     rms          rms(c)
DAV:   1    -0.346556192766E+03   -0.34656E+03   -0.75614E+00  3816   0.256E+01    0.422E+00
DAV:   2    -0.346448694454E+03    0.10750E+00   -0.57828E-01  3704   0.807E+00    0.225E+00
DAV:   3    -0.346447148068E+03    0.15464E-02   -0.17279E-01  3864   0.385E+00    0.123E+00
DAV:   4    -0.346446388416E+03    0.75965E-03   -0.18499E-02  3768   0.101E+00    0.622E-01
DAV:   5    -0.346446745595E+03   -0.35718E-03   -0.18002E-03  3848   0.576E-01    0.103E-01
DAV:   6    -0.346446560981E+03    0.18461E-03   -0.54156E-04  3592   0.297E-01    0.105E-01
DAV:   7    -0.346446559660E+03    0.13208E-05   -0.90549E-05  2696   0.484E-02
   1 F= -.34644656E+03 E0= -.34644656E+03  d E =-.121655E-13
```

This is critic2's table, with the atoms in order of atomic number. Volumes are in bohr³, each of 0.14818 Å³. The last column has the valence electrons in each basin, and the columns cp, ncp and mult, which label the sites, aren't used. Nor are Pop and Lap, the sums of the whole density and its Laplacian, which the cusps spoil.

```
* Integrated atomic properties
# Integrable properties 1 to 4
# Id   cp   ncp   Name  Z   mult     Volume            Pop             Lap          electrons
  1    1    1      O    8   --   1.33437861E+02  9.57704082E+00 -9.73802124E-01  7.54470397E+00
  2    2    1      O    8   --   1.34003189E+02  9.58083145E+00  5.10819238E+00  7.54613678E+00
  3    3    2      O    8   --   1.02876151E+02  9.61231377E+00 -6.21688024E-01  7.56079303E+00
  4    4    3      O    8   --   9.98652491E+01  9.41962851E+00 -4.81250660E+00  7.41656535E+00
  5    5    1      O    8   --   1.33429634E+02  9.57702447E+00 -9.75284652E-01  7.54471494E+00
  6    6    3      O    8   --   9.98623490E+01  9.41962152E+00 -4.81350953E+00  7.41657179E+00
  7    7    2      O    8   --   1.02875923E+02  9.61237960E+00 -6.23615947E-01  7.56081048E+00
  8    8    1      O    8   --   1.34010962E+02  9.58090132E+00  5.10248830E+00  7.54616327E+00
  9    9    2      O    8   --   1.03123613E+02  9.58477844E+00 -1.35472688E+00  7.56167177E+00
  10   10   4      O    8   --   1.08732982E+02  9.43723394E+00 -1.72311030E+00  7.43876878E+00
  11   11   3      O    8   --   1.00511989E+02  9.42626131E+00 -2.64741551E+00  7.42079238E+00
  12   12   5      O    8   --   9.29130464E+01  9.54330092E+00  2.52880091E+00  7.46604784E+00
  13   13   6      O    8   --   1.04677829E+02  9.58691339E+00 -5.95466594E-01  7.56006161E+00
  14   14   5      O    8   --   9.26344817E+01  9.53247901E+00 -1.34109064E+00  7.46547016E+00
  15   15   6      O    8   --   1.04578275E+02  9.59220680E+00 -1.12606031E+00  7.55829585E+00
  16   16   4      O    8   --   1.09215411E+02  9.44006317E+00  5.31447229E-01  7.44044593E+00
  17   17   6      O    8   --   1.04677307E+02  9.58685397E+00 -5.95219432E-01  7.56004549E+00
  18   18   4      O    8   --   1.09213065E+02  9.44006048E+00  5.27928000E-01  7.44043674E+00
  19   19   6      O    8   --   1.04575355E+02  9.59215265E+00 -1.12522820E+00  7.55826758E+00
  20   20   5      O    8   --   9.26359175E+01  9.53239403E+00 -1.34281867E+00  7.46546461E+00
  21   21   2      O    8   --   1.03122076E+02  9.58476798E+00 -1.35512832E+00  7.56168816E+00
  22   22   5      O    8   --   9.29111049E+01  9.54318105E+00  2.52987226E+00  7.46605818E+00
  23   23   3      O    8   --   1.00511684E+02  9.42627470E+00 -2.64477312E+00  7.42078670E+00
  24   24   4      O    8   --   1.08732743E+02  9.43724511E+00 -1.72060790E+00  7.43877525E+00
  25   25   7      Mg   12  --   3.65546431E+01  1.03451447E+01  3.20232682E+00  2.77329280E-01
  26   26   7      Mg   12  --   3.65543387E+01  1.03455141E+01  3.20498132E+00  2.77335801E-01
  27   27   7      Mg   12  --   3.64429392E+01  1.03174123E+01  3.79990530E+00  2.76850001E-01
  28   28   7      Mg   12  --   3.64435011E+01  1.03174866E+01  3.80078489E+00  2.76843477E-01
  29   29   8      P    15  --   2.07580971E+01  1.17576594E+01 -7.87895891E+00  1.21934970E+00
  30   30   8      P    15  --   2.07587111E+01  1.17566553E+01 -7.87235499E+00  1.21937319E+00
  31   31   9      P    15  --   1.96700831E+01  1.12003887E+01  2.43778384E+00  1.23511204E+00
  32   32   9      P    15  --   1.97370153E+01  1.11916515E+01  3.09093068E+00  1.23607864E+00
  33   33   9      P    15  --   1.97371654E+01  1.11918228E+01  3.09229047E+00  1.23606654E+00
  34   34   9      P    15  --   1.96699760E+01  1.12004275E+01  2.43531572E+00  1.23512452E+00
  35   35   10     Sb   51  --   5.73678494E+01  4.61783215E+01  2.37668080E+00  1.17754973E+01
  36   36   10     Sb   51  --   5.73679914E+01  4.61782066E+01  2.37363774E+00  1.17755034E+01
------------------------------------------------------------------------------------------------
  Sum                            2.95419051E+03  4.30646599E+02 -3.47943896E-12  2.12000001E+02
```

critic2 took 6.6 s, reading the grids included, with 16 threads (Intel(R) Xeon(R) Processor).

The basins hold 212.000 of the cell's 212 valence electrons, and fill 437.77 of its 437.77 Å³. An atom's charge is the valence count that the calculation gives it, less the electrons N in its basin. Its radius is that of a sphere of the basin's volume.

| Site | Atoms | Fractional position | Valence | N | Charge (e) | Volume (Å³) | Radius (Å) |
| --- | --- | --- | --- | --- | --- | --- | --- |
| Mg | 4 | 0.240 0.777 0.149 | 2 | 0.277 | +1.723 | 5.41 | 1.09 |
| Sb | 2 | 0.965 0.285 0.429 | 15 | 11.775 | +3.225 | 8.50 | 1.27 |
| P1 | 2 | 0.594 0.656 0.688 | 5 | 1.219 | +3.781 | 3.08 | 0.90 |
| P2 | 4 | 0.193 0.298 0.768 | 5 | 1.236 | +3.764 | 2.92 | 0.89 |
| O1 | 4 | 0.323 0.536 0.215 | 6 | 7.545 | -1.545 | 19.82 | 1.68 |
| O2 | 4 | 0.564 0.813 0.217 | 6 | 7.561 | -1.561 | 15.26 | 1.54 |
| O3 | 4 | 0.335 0.733 0.558 | 6 | 7.419 | -1.419 | 14.85 | 1.52 |
| O4 | 4 | 0.200 0.473 0.749 | 6 | 7.440 | -1.440 | 16.15 | 1.57 |
| O5 | 4 | 0.982 0.343 0.613 | 6 | 7.466 | -1.466 | 13.75 | 1.49 |
| O6 | 4 | 0.133 0.204 0.921 | 6 | 7.559 | -1.559 | 15.50 | 1.55 |

For an error bar the charges were found again in r²SCAN with lighter settings: 500 eV, a 2×2×1 mesh, a grid of 90×128×144 points and no rVV10.

```
* Integrated atomic properties
# Integrable properties 1 to 4
# Id   cp   ncp   Name  Z   mult     Volume            Pop             Lap          electrons
  1    1    1      O    8   --   1.32716037E+02  9.56064805E+00 -2.16012299E-01  7.53972767E+00
  2    2    1      O    8   --   1.34082229E+02  9.61136173E+00  4.83415824E+00  7.54281152E+00
  3    3    2      O    8   --   1.02670960E+02  9.59799354E+00  1.27217304E+00  7.55616487E+00
  4    4    3      O    8   --   9.96951401E+01  9.47810178E+00  1.66843176E+00  7.41252467E+00
  5    5    1      O    8   --   1.32707773E+02  9.56064630E+00 -2.13438030E-01  7.53973922E+00
  6    6    3      O    8   --   9.96924020E+01  9.47798039E+00  1.66567194E+00  7.41253164E+00
  7    7    2      O    8   --   1.02670714E+02  9.59800675E+00  1.27276101E+00  7.55618225E+00
  8    8    1      O    8   --   1.34089644E+02  9.61140507E+00  4.83231335E+00  7.54283775E+00
  9    9    2      O    8   --   1.02987556E+02  9.57995499E+00  1.91839079E+00  7.55717288E+00
  10   10   4      O    8   --   1.08264791E+02  9.43272429E+00 -1.81675428E+00  7.43192968E+00
  11   11   3      O    8   --   1.00646772E+02  9.47036405E+00  4.96583157E+00  7.41852001E+00
  12   12   5      O    8   --   9.32127559E+01  9.46577526E+00  3.53606645E+00  7.46563574E+00
  13   13   6      O    8   --   1.04875628E+02  9.61447049E+00  4.03482463E-01  7.55729203E+00
  14   14   5      O    8   --   9.26736525E+01  9.45065806E+00  8.63127877E-01  7.46254713E+00
  15   15   6      O    8   --   1.04827576E+02  9.60686817E+00  2.38910031E-01  7.55486219E+00
  16   16   4      O    8   --   1.09160819E+02  9.41258548E+00  1.45401530E+00  7.43581888E+00
  17   17   6      O    8   --   1.04875286E+02  9.61452102E+00  4.01345319E-01  7.55727614E+00
  18   18   4      O    8   --   1.09158656E+02  9.41257570E+00  1.44950957E+00  7.43580982E+00
  19   19   6      O    8   --   1.04824643E+02  9.60688738E+00  2.39771506E-01  7.55483363E+00
  20   20   5      O    8   --   9.26750441E+01  9.45065024E+00  8.67829538E-01  7.46254096E+00
  21   21   2      O    8   --   1.02986018E+02  9.57995107E+00  1.91780677E+00  7.55718956E+00
  22   22   5      O    8   --   9.32107290E+01  9.46574469E+00  3.53615925E+00  7.46564603E+00
  23   23   3      O    8   --   1.00646321E+02  9.47047033E+00  4.96660883E+00  7.41851409E+00
  24   24   4      O    8   --   1.08264245E+02  9.43272716E+00 -1.81757177E+00  7.43193576E+00
  25   25   7      Mg   12  --   3.65815046E+01  1.01031931E+01 -2.01327466E+00  2.77467001E-01
  26   26   7      Mg   12  --   3.65812140E+01  1.01032939E+01 -2.01522503E+00  2.77473649E-01
  27   27   7      Mg   12  --   3.64144263E+01  1.01101454E+01 -2.16512366E+00  2.76775058E-01
  28   28   7      Mg   12  --   3.64149405E+01  1.01101788E+01 -2.16506561E+00  2.76768113E-01
  29   29   8      P    15  --   2.09158102E+01  1.11206337E+01 -3.35593367E+00  1.23255687E+00
  30   30   8      P    15  --   2.09163832E+01  1.11204745E+01 -3.35454124E+00  1.23257980E+00
  31   31   9      P    15  --   1.98135460E+01  1.09633782E+01  2.25336459E+00  1.24878046E+00
  32   32   9      P    15  --   1.99527832E+01  1.10031266E+01  2.52740088E+00  1.25107678E+00
  33   33   9      P    15  --   1.99529053E+01  1.10033724E+01  2.52803250E+00  1.25106415E+00
  34   34   9      P    15  --   1.98134289E+01  1.09635008E+01  2.25228475E+00  1.24879300E+00
  35   35   10     Sb   51  --   5.76090256E+01  4.61173303E+01 -1.63626982E+01  1.17783076E+01
  36   36   10     Sb   51  --   5.76091470E+01  4.61177472E+01 -1.63698089E+01  1.17783135E+01
------------------------------------------------------------------------------------------------
  Sum                            2.95419051E+03  4.27399447E+02  3.03401748E-12  2.12000000E+02
```

critic2 took 5.4 s, reading the grids included, with 16 threads (AMD EPYC).

Then they were found with those settings in the hybrid HSE06.

```
       N       E                     dE             d eps       ncg     rms          rms(c)
DAV:   1    -0.307489044614E+03   -0.30749E+03   -0.26088E+00  1660   0.110E+01    0.118E+00
DAV:   2    -0.307511011098E+03   -0.21966E-01   -0.20344E-01  1764   0.352E+00    0.138E+00
DAV:   3    -0.307508738773E+03    0.22723E-02   -0.39726E-02  1700   0.139E+00    0.121E+00
DAV:   4    -0.307509008762E+03   -0.26999E-03   -0.10081E-02  1460   0.669E-01    0.931E-01
DAV:   5    -0.307509009111E+03   -0.34831E-06   -0.89634E-04   620   0.416E-01    0.698E-01
DAV:   6    -0.307508942106E+03    0.67004E-04   -0.49401E-04   572   0.585E-01    0.528E-01
DAV:   7    -0.307508930668E+03    0.11439E-04   -0.53219E-04   560   0.354E-01    0.397E-01
DAV:   8    -0.307508950492E+03   -0.19824E-04   -0.48197E-04   568   0.565E-01    0.303E-01
DAV:   9    -0.307508986074E+03   -0.35582E-04   -0.49246E-04   560   0.320E-01    0.228E-01
DAV:  10    -0.307509018020E+03   -0.31947E-04   -0.34642E-04   536   0.502E-01    0.175E-01
DAV:  11    -0.307509049779E+03   -0.31759E-04   -0.33267E-04   536   0.282E-01    0.132E-01
DAV:  12    -0.307509074316E+03   -0.24537E-04   -0.23657E-04   536   0.399E-01    0.102E-01
DAV:  13    -0.307509095250E+03   -0.20934E-04   -0.20735E-04   524   0.239E-01    0.774E-02
DAV:  14    -0.307509111480E+03   -0.16230E-04   -0.15912E-04   524   0.320E-01
   1 F= -.30750911E+03 E0= -.30750911E+03  d E =-.715519E-33
```

```
* Integrated atomic properties
# Integrable properties 1 to 4
# Id   cp   ncp   Name  Z   mult     Volume            Pop             Lap          electrons
  1    1    1      O    8   --   1.32659553E+02  9.55675631E+00 -9.17489680E-02  7.53608438E+00
  2    2    1      O    8   --   1.34198731E+02  9.60746211E+00  4.76221869E+00  7.53917779E+00
  3    3    2      O    8   --   1.02526916E+02  9.59318887E+00  1.22893988E+00  7.55156502E+00
  4    4    3      O    8   --   9.97487234E+01  9.47616696E+00  1.93555907E+00  7.41068722E+00
  5    5    1      O    8   --   1.32659300E+02  9.55674104E+00 -9.16667804E-02  7.53608217E+00
  6    6    3      O    8   --   9.97488487E+01  9.47604068E+00  1.93385832E+00  7.41069202E+00
  7    7    2      O    8   --   1.02526884E+02  9.59318666E+00  1.22847228E+00  7.55156631E+00
  8    8    1      O    8   --   1.34198993E+02  9.60747994E+00  4.76133309E+00  7.53918028E+00
  9    9    2      O    8   --   1.02851323E+02  9.57517260E+00  1.89071279E+00  7.55259191E+00
  10   10   4      O    8   --   1.08213721E+02  9.43077333E+00 -1.92639253E+00  7.43003090E+00
  11   11   3      O    8   --   1.00709861E+02  9.46844147E+00  5.10988211E+00  7.41668528E+00
  12   12   5      O    8   --   9.32587035E+01  9.46361685E+00  3.62992289E+00  7.46352753E+00
  13   13   6      O    8   --   1.04775423E+02  9.60967304E+00  3.59460667E-01  7.55259674E+00
  14   14   5      O    8   --   9.27139724E+01  9.44856588E+00  8.96493965E-01  7.46049600E+00
  15   15   6      O    8   --   1.04640670E+02  9.60191390E+00  2.77313379E-01  7.55000268E+00
  16   16   4      O    8   --   1.09234672E+02  9.41057120E+00  1.23275274E+00  7.43385019E+00
  17   17   6      O    8   --   1.04775430E+02  9.60974045E+00  3.59209564E-01  7.55259663E+00
  18   18   4      O    8   --   1.09234717E+02  9.41056699E+00  1.23257788E+00  7.43385315E+00
  19   19   6      O    8   --   1.04640688E+02  9.60196130E+00  2.76858412E-01  7.55000416E+00
  20   20   5      O    8   --   9.27139925E+01  9.44856660E+00  8.96669192E-01  7.46049630E+00
  21   21   2      O    8   --   1.02851347E+02  9.57515197E+00  1.89000323E+00  7.55259322E+00
  22   22   5      O    8   --   9.32586338E+01  9.46357767E+00  3.63234023E+00  7.46352600E+00
  23   23   3      O    8   --   1.00709767E+02  9.46855423E+00  5.11067710E+00  7.41668291E+00
  24   24   4      O    8   --   1.08213708E+02  9.43076736E+00 -1.92841798E+00  7.43003282E+00
  25   25   7      Mg   12  --   3.67075276E+01  1.01080740E+01 -2.04404789E+00  2.81830728E-01
  26   26   7      Mg   12  --   3.67075284E+01  1.01081687E+01 -2.04597839E+00  2.81830605E-01
  27   27   7      Mg   12  --   3.65473218E+01  1.01150506E+01 -2.12055410E+00  2.81159573E-01
  28   28   7      Mg   12  --   3.65473212E+01  1.01150909E+01 -2.12053542E+00  2.81159105E-01
  29   29   8      P    15  --   2.09452544E+01  1.11330437E+01 -3.26058321E+00  1.24474390E+00
  30   30   8      P    15  --   2.09451979E+01  1.11328534E+01 -3.25951826E+00  1.24474032E+00
  31   31   9      P    15  --   1.98901361E+01  1.09761587E+01  2.22689321E+00  1.26134768E+00
  32   32   9      P    15  --   2.00277347E+01  1.10158187E+01  2.56746587E+00  1.26355648E+00
  33   33   9      P    15  --   2.00277746E+01  1.10160797E+01  2.56756044E+00  1.26355729E+00
  34   34   9      P    15  --   1.98902121E+01  1.09762743E+01  2.22808154E+00  1.26135138E+00
  35   35   10     Sb   51  --   5.74448794E+01  4.61087625E+01 -1.66697294E+01  1.17700556E+01
  36   36   10     Sb   51  --   5.74450398E+01  4.61092352E+01 -1.66760836E+01  1.17700659E+01
------------------------------------------------------------------------------------------------
  Sum                            2.95419051E+03  4.27399248E+02 -4.92761387E-12  2.12000000E+02
```

The error bar is the root of the sum of the squares of the two changes in each element's mean. It covers the settings and the choice between these two functionals, and not the choice of how to divide space.

| Element | First run (e) | Lighter settings (e) | HSE06 (e) | ± |
| --- | --- | --- | --- | --- |
| Mg | +1.723 | +1.723 | +1.718 | 0.004 |
| Sb | +3.225 | +3.222 | +3.230 | 0.009 |
| P | +3.770 | +3.756 | +3.743 | 0.019 |
| O | -1.498 | -1.495 | -1.491 | 0.005 |

Hirshfeld's rule divides space otherwise. It shares the density at each point among the atoms in proportion to their free, neutral densities, and usually gives smaller charges. Here it was applied to the smooth valence density of the first run.

```
* Integrated atomic properties
# Integrable properties 1 to 4
# Id   cp   ncp   Name  Z   mult     Volume            Pop             Lap          electrons
  1    1    1      O    8   --   7.06370668E+01  8.33930617E+00 -2.52514405E+00  6.28613488E+00
  2    2    1      O    8   --   7.06370550E+01  8.34179626E+00 -2.52565527E+00  6.28614691E+00
  3    3    2      O    8   --   5.68908985E+01  8.31222261E+00 -2.80206065E+00  6.24387848E+00
  4    4    3      O    8   --   6.00588028E+01  8.25154903E+00 -2.63185667E+00  6.23633398E+00
  5    5    1      O    8   --   7.06372560E+01  8.33931627E+00 -2.52512438E+00  6.28617189E+00
  6    6    3      O    8   --   6.00587821E+01  8.25155951E+00 -2.63183418E+00  6.23635768E+00
  7    7    2      O    8   --   5.68907951E+01  8.31228466E+00 -2.80207534E+00  6.24389277E+00
  8    8    1      O    8   --   7.06372341E+01  8.34185282E+00 -2.52562384E+00  6.28615959E+00
  9    9    2      O    8   --   5.68907912E+01  8.28382388E+00 -2.80128857E+00  6.24387395E+00
  10   10   4      O    8   --   6.47212880E+01  8.23331777E+00 -2.65765913E+00  6.22232576E+00
  11   11   3      O    8   --   6.00588119E+01  8.25399426E+00 -2.63123949E+00  6.23635227E+00
  12   12   5      O    8   --   5.63289392E+01  8.32421594E+00 -2.73557873E+00  6.23519491E+00
  13   13   6      O    8   --   5.86518342E+01  8.28736598E+00 -2.78836341E+00  6.24516841E+00
  14   14   5      O    8   --   5.63290353E+01  8.31403398E+00 -2.73624989E+00  6.23520959E+00
  15   15   6      O    8   --   5.86519049E+01  8.29442334E+00 -2.79042455E+00  6.24516348E+00
  16   16   4      O    8   --   6.47211425E+01  8.23449267E+00 -2.65667834E+00  6.22232779E+00
  17   17   6      O    8   --   5.86518686E+01  8.28730170E+00 -2.78834685E+00  6.24514665E+00
  18   18   4      O    8   --   6.47210711E+01  8.23447521E+00 -2.65675455E+00  6.22230460E+00
  19   19   6      O    8   --   5.86518691E+01  8.29438346E+00 -2.79041655E+00  6.24514925E+00
  20   20   5      O    8   --   5.63290123E+01  8.31394561E+00 -2.73627003E+00  6.23520069E+00
  21   21   2      O    8   --   5.68908231E+01  8.28382768E+00 -2.80127239E+00  6.24390406E+00
  22   22   5      O    8   --   5.63290889E+01  8.32410949E+00 -2.73552424E+00  6.23521816E+00
  23   23   3      O    8   --   6.00588158E+01  8.25400109E+00 -2.63126188E+00  6.23634003E+00
  24   24   4      O    8   --   6.47209787E+01  8.23330381E+00 -2.65775235E+00  6.22230820E+00
  25   25   7      Mg   12  --   1.29795508E+02  1.16559034E+01  3.85212484E+00  1.62107540E+00
  26   26   7      Mg   12  --   1.29795492E+02  1.16562568E+01  3.85211955E+00  1.62106573E+00
  27   27   7      Mg   12  --   1.29795450E+02  1.16287154E+01  3.85212408E+00  1.62107074E+00
  28   28   7      Mg   12  --   1.29795389E+02  1.16287913E+01  3.85211111E+00  1.62106603E+00
  29   29   8      P    15  --   1.29937461E+02  1.50655361E+01  6.24910927E+00  4.56175843E+00
  30   30   8      P    15  --   1.29937439E+02  1.50645206E+01  6.24902078E+00  4.56177069E+00
  31   31   9      P    15  --   1.01960351E+02  1.44754202E+01  6.01807937E+00  4.53774045E+00
  32   32   9      P    15  --   1.01960190E+02  1.44657174E+01  6.01902126E+00  4.53775586E+00
  33   33   9      P    15  --   1.01960357E+02  1.44658690E+01  6.01903268E+00  4.53772431E+00
  34   34   9      P    15  --   1.01960503E+02  1.44754640E+01  6.01808482E+00  4.53775773E+00
  35   35   10     Sb   51  --   1.49068530E+02  4.85618073E+01  6.29180669E+00  1.41824715E+01
  36   36   10     Sb   51  --   1.49068674E+02  4.85616947E+01  6.29182087E+00  1.41824797E+01
------------------------------------------------------------------------------------------------
  Sum                            2.95419051E+03  4.30646599E+02 -2.34736675E-11  2.12000001E+02
```

critic2 took 18.1 s, reading the grids included, with 16 threads (Intel(R) Xeon(R) Processor).

| Element | Valence | Mean N | Hirshfeld charge (e) | Bader charge (e) |
| --- | --- | --- | --- | --- |
| Mg | 2 | 1.621 | +0.379 | +1.723 |
| Sb | 15 | 14.182 | +0.818 | +3.225 |
| P | 5 | 4.546 | +0.454 | +3.770 |
| O | 6 | 6.245 | -0.245 | -1.498 |

The nominal charges are oxidation states that were assumed with the composition, and not calculated, so they need not be this structure's. Against them the mean Bader charges are Mg +1.72 for +2 (86%), Sb +3.22 for +5 (64%), P +3.77 for +5 (75%) and O -1.50 for -2 (75%).

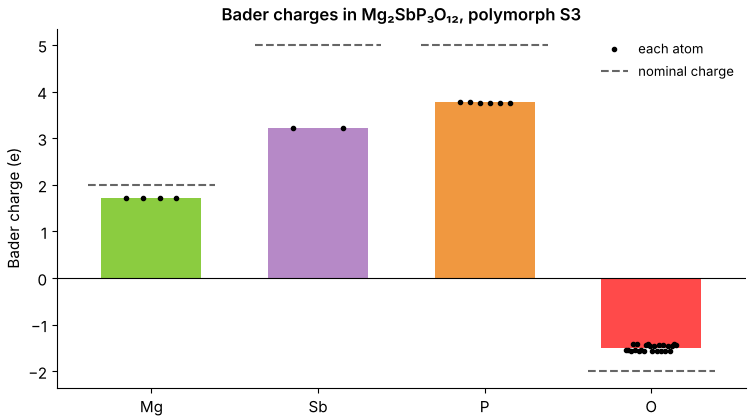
The Bader charge of each atom (dots) and each element's mean (bars), with the assumed nominal charges (dashed).

Neighbours are pairs with no third atom in the sphere that they span, and within 1.2 times either atom's nearest distance, with each distance scaled by the two covalent radii. A contact with under a fifth of the density of the densest one between the same elements is left out, as is one whose line dips twice. Along each pair's straight line the density of all electrons was interpolated, and its least value found. That lies close to the bond critical point of an unbent bond. It is low where closed shells touch, and higher where electrons are shared. Its place divides the distance into two radii.

| Pair | Distance (Å) | In the cell | Least density (e/Å³) | First radius (Å) | Second radius (Å) |
| --- | --- | --- | --- | --- | --- |
| P1–O1 | 1.490 | 4 | 1.659 | 0.61 | 0.88 |
| P2–O6 | 1.524 | 4 | 1.571 | 0.61 | 0.91 |
| P2–O2 | 1.526 | 4 | 1.553 | 0.61 | 0.92 |
| P2–O4 | 1.545 | 4 | 1.453 | 0.62 | 0.93 |
| P2–O5 | 1.560 | 4 | 1.408 | 0.62 | 0.94 |
| P1–O3 | 1.575 | 4 | 1.344 | 0.63 | 0.94 |
| Sb–O3 | 1.919 | 4 | 0.950 | 0.98 | 0.94 |
| Sb–O4 | 1.968 | 4 | 0.839 | 1.00 | 0.96 |
| Sb–O5 | 1.990 | 4 | 0.803 | 1.01 | 0.98 |
| Mg–O1 | 1.915 | 4 | 0.383 | 0.84 | 1.07 |
| Mg–O6 | 2.075 | 4 | 0.265 | 0.89 | 1.18 |
| Mg–O2 | 2.098 | 4 | 0.244 | 0.90 | 1.20 |
| Mg–O2 | 2.110 | 4 | 0.235 | 0.91 | 1.20 |
| Mg–O6 | 2.196 | 4 | 0.193 | 0.94 | 1.25 |

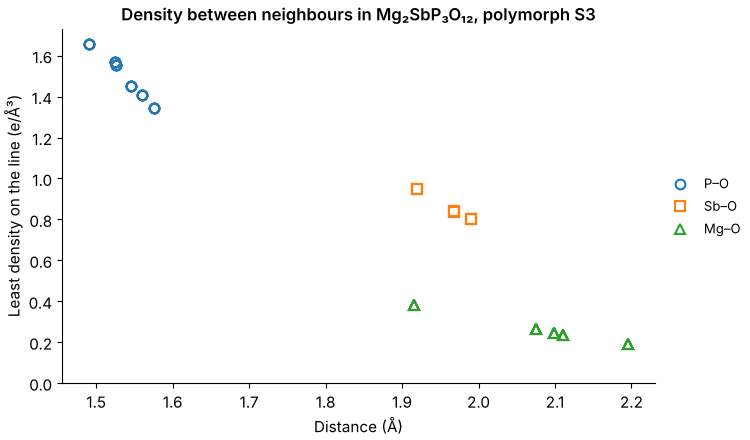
The least electron density on the straight line between each pair of neighbours, against their distance.

This is the density in e/Å³ along the densest contact of each pair of elements, against the share of the way from the first atom to the second.

| Share | P–O, 1.49 Å | Sb–O, 1.92 Å | Mg–O, 1.92 Å |
| --- | --- | --- | --- |
| 0.15 | 46.6 | 39.7 | 19.9 |
| 0.20 | 19 | 25.9 | 8.79 |
| 0.25 | 7.41 | 14.7 | 3.69 |
| 0.30 | 3.25 | 7.06 | 1.56 |
| 0.35 | 1.95 | 3.34 | 0.73 |
| 0.40 | 1.66 | 1.75 | 0.437 |
| 0.45 | 1.74 | 1.13 | 0.384 |
| 0.50 | 1.97 | 0.954 | 0.46 |
| 0.55 | 2.31 | 1.01 | 0.641 |
| 0.60 | 2.77 | 1.24 | 0.952 |
| 0.65 | 3.38 | 1.67 | 1.45 |
| 0.70 | 4.17 | 2.34 | 2.21 |
| 0.75 | 5.13 | 3.34 | 3.35 |
| 0.80 | 6.28 | 4.69 | 4.9 |
| 0.85 | 9.2 | 6.39 | 6.81 |

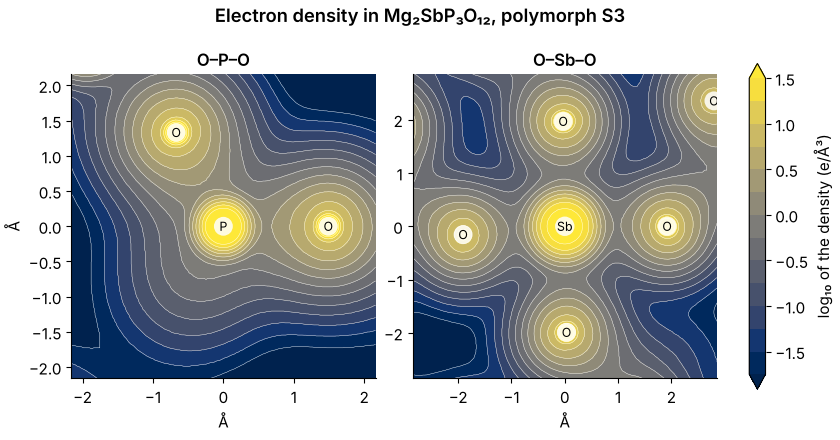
The density of all electrons in planes through O–P–O and O–Sb–O, with contours a quarter of a decade apart. Atoms within 0.35 Å of a plane are labelled.

The electron localisation function, ELF, is near 1 where electrons pair, 0.5 in a uniform gas, and near 0 between closed shells. It was found from the smooth valence orbitals on a grid of 40×56×56 points, so it is only qualitative near a nucleus, and means nothing inside the cores. These are its values along the same lines.

| Share | P–O | Sb–O | Mg–O |
| --- | --- | --- | --- |
| 0.25 | 0.29 | 0.04 | 0.07 |
| 0.30 | 0.48 | 0.11 | 0.18 |
| 0.35 | 0.66 | 0.20 | 0.34 |
| 0.40 | 0.76 | 0.27 | 0.52 |
| 0.45 | 0.81 | 0.31 | 0.65 |
| 0.50 | 0.84 | 0.39 | 0.74 |
| 0.55 | 0.84 | 0.52 | 0.80 |
| 0.60 | 0.83 | 0.68 | 0.84 |
| 0.65 | 0.81 | 0.79 | 0.86 |
| 0.70 | 0.75 | 0.81 | 0.86 |
| 0.75 | 0.66 | 0.78 | 0.84 |

| Pair | Mean ELF where the density is least |
| --- | --- |
| P–O | 0.79 |
| Sb–O | 0.39 |
| Mg–O | 0.60 |

Only the outer shell of Mg counts in this ELF, which raises it beside that element even where a bond is ionic. A high value there doesn't show covalent bonding.

Its maxima above 0.6 that lie over 0.45 Å from every nucleus mark bonding pairs, lone pairs, or the closed outer shell of an anion or a cation. One this close to a heavy atom can lie inside its core. In a void with almost no density the function is unreliable. Those over 0.5 Å beyond the nearest atom's covalent radius aren't listed. This is the highest beside each site.

| Nearest site | ELF | Fractional position | Distance (Å) | Next nearest | Its distance (Å) |
| --- | --- | --- | --- | --- | --- |
| O4 | 0.89 | 0.250 0.482 0.804 | 0.58 | P2 | 1.93 |
| O3 | 0.89 | 0.300 0.804 0.500 | 0.59 | P1 | 1.94 |
| O5 | 0.89 | 0.100 0.589 0.411 | 0.61 | P2 | 1.89 |
| O6 | 0.88 | 0.975 0.786 0.089 | 0.63 | Mg | 1.58 |
| O2 | 0.88 | 0.475 0.786 0.214 | 0.65 | Mg | 1.48 |
| O1 | 0.87 | 0.700 0.429 0.857 | 0.58 | Mg | 1.84 |

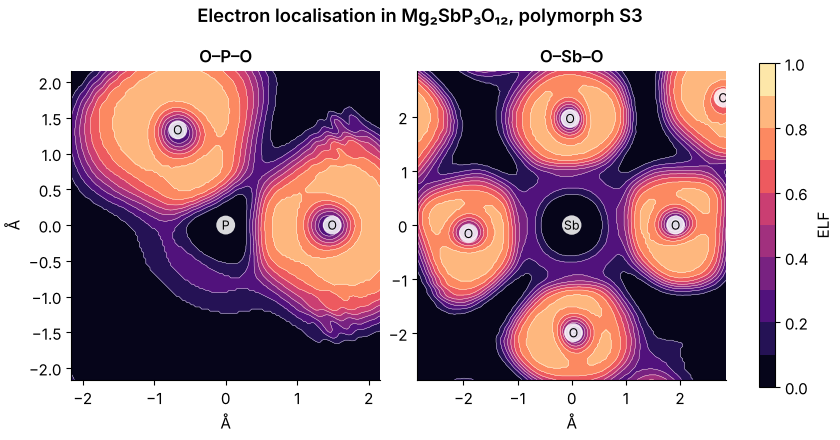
The electron localisation function of the valence electrons in planes through O–P–O and O–Sb–O. Atoms within 0.35 Å of a plane are labelled, and values inside their cores mean nothing. Any specks or ragged edges where the density is low are numerical noise.

VASP averages an electron's electrostatic energy in the smooth density over a small sphere round each nucleus. Between atoms of one element, a lower energy tends to bind the core electrons more tightly. It isn't a core level, which also feels exchange and correlation, and the true shape of the atom's own shells inside its sphere. So calculated core levels can split by more or less. These are VASP's values in eV, with the atoms in order of atomic number.

```
 average (electrostatic) potential at core
       1-119.4349       2-119.4346       3-120.4027       4-120.8222       5-119.4345
       6-120.8219       7-120.4024       8-119.4348       9-120.4026      10-121.0763
      11-120.8220      12-121.1386      13-120.2624      14-121.1383      15-120.2623
      16-121.0761      17-120.2626      18-121.0766      19-120.2626      20-121.1387
      21-120.4024      22-121.1384      23-120.8221      24-121.0764      25 -39.5928
      26 -39.5927      27 -39.5927      28 -39.5928      29-135.4448      30-135.4447
      31-136.1403      32-136.1400      33-136.1405      34-136.1402      35 -90.2236
      36 -90.2235
```

| Site | Energy at the core (eV) | Below the element's mean (eV) | Madelung potential of the Bader charges (V) | Of the nominal charges (V) |
| --- | --- | --- | --- | --- |
| Mg | -39.593 | 0.00 | -21.12 | -26.46 |
| Sb | -90.224 | 0.00 | -32.75 | -48.27 |
| P1 | -135.445 | -0.46 | -45.27 | -59.94 |
| P2 | -136.140 | +0.23 | -44.14 | -58.64 |
| O1 | -119.435 | -1.09 | +22.34 | +28.55 |
| O2 | -120.403 | -0.12 | +22.37 | +27.94 |
| O3 | -120.822 | +0.30 | +22.01 | +31.67 |
| O4 | -121.076 | +0.55 | +22.68 | +32.23 |
| O5 | -121.139 | +0.62 | +23.50 | +33.18 |
| O6 | -120.262 | -0.26 | +22.60 | +28.10 |

The Madelung potentials are Ewald sums over point charges at the other nuclei. A higher one binds electrons more tightly, but it leaves out the atom's own charge and the shapes of its neighbours, so it need not follow small shifts. Their energy, E = ½ Σ qV, is -30.22 eV per atom with the Bader charges and -54.44 with the nominal ones.

## Thermal expansion and heat capacity of polymorph S3

The phonons here are calculated in the learned interatomic potential that was used for the structure search.

A harmonic crystal doesn't expand. A real one does because its frequencies change with strain, so that straining it can lower the phonons' free energy at the cost of some elastic energy. Two routes are taken. The first expands to first order about the static structure, which gives every direction. The second finds the least of the free energy over several volumes, which also gives the bulk modulus against temperature, but it keeps the static shape of the cell at each volume. Neither includes the change of frequency that the phonons' own amplitudes bring.

### Polymorph S3

The structure (C2/c, 36 atoms) was taken from DFT and relaxed again in the learned potential, since phonons need a structure at rest in the forces that are used. Its volume went from 12.160 to 12.109 Å³ per atom, a change of −0.4%, and the furthest that an atom moved within the cell was 0.028 Å. The conventional cell is then a = 9.643, b = 16.100 and c = 6.148 Å, with α = 90.0°, β = 114.0° and γ = 90.0°.

The force constants come from moving each of the 36 atoms of the primitive cell by ±0.02 Å along three axes, in a supercell of 3384 atoms. On a mesh of 10×8×6 wave vectors, which avoids Γ, the frequencies reach 40.31 THz and average 15.54 THz. The lowest is 0.36 THz, so none on this mesh is imaginary.

The softest interpolated modes were calculated again in supercells that hold their wave vectors, which are given in the conventional cell's reciprocal axes.

| q | Atoms in the supercell | Lowest mode as interpolated (THz) | Calculated directly (THz) |
| --- | --- | --- | --- |
| (0, 1/4, 0) | 288 | 0.18i | 0.38 |

The mesh's modes are spread as follows, per atom of the crystal. Each mode is divided among the elements by their shares of its kinetic energy.

| Frequency (THz) | All | O | Mg | P | Sb |
| --- | --- | --- | --- | --- | --- |
| 0.00 to 1.34 | 0.0061 | 0.0026 | 0.0006 | 0.0012 | 0.0017 |
| 1.34 to 2.69 | 0.0572 | 0.0267 | 0.0043 | 0.0098 | 0.0163 |
| 2.69 to 4.03 | 0.1729 | 0.1046 | 0.0161 | 0.0231 | 0.0292 |
| 4.03 to 5.38 | 0.2172 | 0.1397 | 0.0275 | 0.0275 | 0.0225 |
| 5.38 to 6.72 | 0.2435 | 0.1470 | 0.0462 | 0.0293 | 0.0210 |
| 6.72 to 8.06 | 0.2412 | 0.1378 | 0.0587 | 0.0254 | 0.0192 |
| 8.06 to 9.41 | 0.1924 | 0.1069 | 0.0512 | 0.0180 | 0.0162 |
| 9.41 to 10.75 | 0.1242 | 0.0638 | 0.0447 | 0.0099 | 0.0057 |
| 10.75 to 12.10 | 0.1689 | 0.1215 | 0.0357 | 0.0073 | 0.0044 |
| 12.10 to 13.44 | 0.1505 | 0.1200 | 0.0138 | 0.0098 | 0.0069 |
| 13.44 to 14.78 | 0.1603 | 0.1339 | 0.0129 | 0.0083 | 0.0052 |
| 14.78 to 16.13 | 0.0990 | 0.0894 | 0.0030 | 0.0035 | 0.0030 |
| 16.13 to 17.47 | 0.1786 | 0.1169 | 0.0109 | 0.0501 | 0.0007 |
| 17.47 to 18.82 | 0.1219 | 0.0745 | 0.0018 | 0.0396 | 0.0059 |
| 18.82 to 20.16 | 0.0494 | 0.0345 | 0.0012 | 0.0126 | 0.0012 |
| 20.16 to 21.50 | 0.1501 | 0.0997 | 0.0031 | 0.0412 | 0.0061 |
| 26.88 to 28.22 | 0.0194 | 0.0138 | 0.0000 | 0.0056 | 0.0000 |
| 28.22 to 29.57 | 0.0648 | 0.0462 | 0.0001 | 0.0184 | 0.0001 |
| 29.57 to 30.91 | 0.1166 | 0.1028 | 0.0002 | 0.0129 | 0.0005 |
| 30.91 to 32.25 | 0.1537 | 0.1163 | 0.0004 | 0.0364 | 0.0007 |
| 32.25 to 33.60 | 0.0904 | 0.0543 | 0.0003 | 0.0358 | 0.0001 |
| 33.60 to 34.94 | 0.0889 | 0.0612 | 0.0002 | 0.0274 | 0.0001 |
| 34.94 to 36.29 | 0.0591 | 0.0403 | 0.0002 | 0.0186 | 0.0000 |
| 36.29 to 37.63 | 0.0182 | 0.0124 | 0.0001 | 0.0057 | 0.0000 |
| 37.63 to 38.97 | 0.0422 | 0.0251 | 0.0000 | 0.0171 | 0.0000 |
| 38.97 to 40.32 | 0.0133 | 0.0079 | 0.0000 | 0.0053 | 0.0000 |

#### Heat capacity and entropy

With x = hν/kT, a mode adds k·x²eˣ/(eˣ − 1)² to the heat capacity, k[x/(eˣ − 1) − ln(1 − e⁻ˣ)] to the entropy, and hν/2 + kT ln(1 − e⁻ˣ) to the free energy. These are averaged over the mesh, and given per atom. The mean square frequency is 349.94 THz², which corresponds to a Debye temperature of (h/k)·√(5⟨ν²⟩/3) = 1159 K.

| T (K) | Free energy (meV) | Energy (meV) | Entropy (k) | Cv (k) | Cv (J/(g K)) |
| --- | --- | --- | --- | --- | --- |
| 0 | 96.42 | 96.42 | 0.0000 | 0.0000 | 0.0000 |
| 30 | 96.41 | 96.46 | 0.0195 | 0.0603 | 0.0198 |
| 40 | 96.38 | 96.54 | 0.0457 | 0.1281 | 0.0421 |
| 50 | 96.33 | 96.69 | 0.0831 | 0.2123 | 0.0698 |
| 75 | 96.02 | 97.40 | 0.2138 | 0.4516 | 0.1484 |
| 100 | 95.38 | 98.63 | 0.3766 | 0.6894 | 0.2266 |
| 125 | 94.38 | 100.35 | 0.5543 | 0.9082 | 0.2985 |
| 150 | 92.99 | 102.53 | 0.7376 | 1.1043 | 0.3630 |
| 200 | 89.03 | 108.02 | 1.1021 | 1.4326 | 0.4709 |
| 250 | 83.52 | 114.77 | 1.4508 | 1.6925 | 0.5564 |
| 300 | 76.55 | 122.53 | 1.7786 | 1.9016 | 0.6251 |
| 350 | 68.22 | 131.10 | 2.0849 | 2.0717 | 0.6810 |
| 400 | 58.62 | 140.34 | 2.3709 | 2.2105 | 0.7266 |
| 450 | 47.82 | 150.12 | 2.6381 | 2.3242 | 0.7640 |
| 500 | 35.91 | 160.34 | 2.8879 | 2.4175 | 0.7947 |
| 600 | 9.02 | 181.82 | 3.3419 | 2.5584 | 0.8410 |
| 700 | −21.54 | 204.31 | 3.7441 | 2.6564 | 0.8732 |
| 800 | −55.38 | 227.52 | 4.1037 | 2.7264 | 0.8962 |
| 900 | −92.16 | 251.24 | 4.4279 | 2.7777 | 0.9131 |
| 1000 | −131.61 | 275.36 | 4.7226 | 2.8162 | 0.9258 |

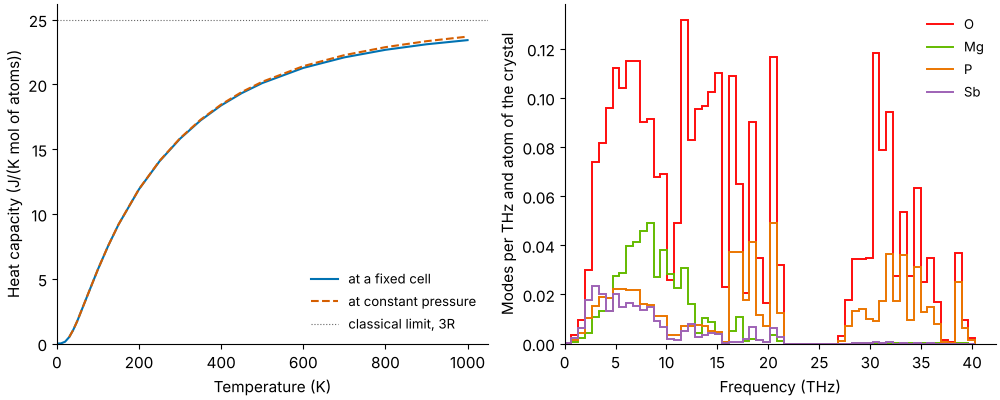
The lattice's heat capacity in S3 (left), and the density of the phonons from which it comes, divided among the elements by their shares of each mode's kinetic energy (right).

#### Stiffness

The cell was strained by ±0.6% in each of the six Voigt directions, with shears as engineering strains, and its atoms were relaxed each time. x, y and z are the Cartesian axes in which the conventional cell's unit vectors are a = (1.000, 0.000, 0.000), b = (0.000, 1.000, 0.000), c = (−0.407, 0.000, 0.913). Stresses are in GPa, and positive in tension.

| Strain | xx | yy | zz | yz | xz | xy | Energy (meV/atom) | Largest shift (Å) |
| --- | --- | --- | --- | --- | --- | --- | --- | --- |
| +xx | 1.120 | 0.324 | 0.508 | 0.000 | 0.051 | 0.000 | 0.256 | 0.011 |
| −xx | −1.172 | −0.356 | −0.526 | 0.000 | −0.065 | 0.000 | 0.264 | 0.011 |
| +yy | 0.332 | 0.820 | 0.276 | 0.000 | 0.104 | 0.000 | 0.190 | 0.013 |
| −yy | −0.346 | −0.822 | −0.277 | 0.000 | −0.111 | 0.000 | 0.190 | 0.014 |
| +zz | 0.510 | 0.276 | 1.308 | 0.000 | −0.091 | 0.000 | 0.299 | 0.010 |
| −zz | −0.524 | −0.276 | −1.358 | 0.000 | 0.108 | 0.000 | 0.310 | 0.010 |
| +yz | 0.000 | 0.000 | 0.001 | 0.266 | 0.000 | 0.022 | 0.064 | 0.010 |
| −yz | 0.000 | 0.000 | 0.001 | −0.266 | 0.000 | −0.022 | 0.064 | 0.010 |
| +xz | 0.056 | 0.107 | −0.101 | 0.000 | 0.490 | 0.000 | 0.115 | 0.007 |
| −xz | −0.060 | −0.109 | 0.098 | 0.000 | −0.488 | 0.000 | 0.114 | 0.007 |
| +xy | 0.000 | 0.002 | 0.001 | 0.023 | 0.001 | 0.128 | 0.033 | 0.013 |
| −xy | 0.000 | 0.002 | 0.001 | −0.023 | 0.001 | −0.128 | 0.033 | 0.013 |

Each column of the stiffness is the difference between two such stresses over 0.012. So C₁₁ = (1.120 − (−1.172))/0.012 = 191.0 GPa. Making the matrix symmetric and giving it the relaxed structure's symmetry changes no entry by more than 0.1 GPa.

| C (GPa) | xx | yy | zz | yz | xz | xy |
| --- | --- | --- | --- | --- | --- | --- |
| xx | 191.0 | 56.6 | 86.1 | 0.0 | 9.7 | 0.0 |
| yy | 56.6 | 136.8 | 46.0 | 0.0 | 18.0 | 0.0 |
| zz | 86.1 | 46.0 | 222.2 | 0.0 | −16.6 | 0.0 |
| yz | 0.0 | 0.0 | 0.0 | 44.3 | 0.0 | 3.7 |
| xz | 9.7 | 18.0 | −16.6 | 0.0 | 81.5 | 0.0 |
| xy | 0.0 | 0.0 | 0.0 | 3.7 | 0.0 | 21.3 |

Its least eigenvalue is 20.8 GPa, so it resists every strain. Its inverse is the compliance S, and one over the sum of S's upper left nine entries is the static bulk modulus under even pressure, 95.5 GPa.

#### Grüneisen parameters

The force constants were calculated again in each of the twelve strained cells. A mode with eigenvector e and angular frequency ω then has γᵢ = −⟨e|∂D/∂εᵢ|e⟩/(2ω²) = −∂ln ω/∂εᵢ, where D is the dynamical matrix, and its volume parameter is the mean of γ along x, y and z. The optical modes at Γ are these. Each tensor is given the relaxed structure's symmetry, since a supercell can have less. Modes within 0.005 THz share their mean. No separate long-range electric term is added to the phonons, so the splitting of longitudinal from transverse optical modes is missing at Γ and rough near it.

| Mode | THz | Mostly | γ xx | γ yy | γ zz | γ volume |
| --- | --- | --- | --- | --- | --- | --- |
| 4 | 2.38 | O 47% | −0.11 | −0.62 | −0.51 | −0.41 |
| 5 | 2.98 | O 46% | −1.75 | 0.05 | −1.91 | −1.20 |
| 6 | 3.20 | O 49% | 0.81 | 0.04 | 0.35 | 0.40 |
| 7 | 3.20 | O 67% | −1.59 | 0.00 | −0.83 | −0.80 |
| 8 | 3.44 | O 56% | −2.15 | −1.83 | −1.17 | −1.72 |
| 9 | 3.66 | O 79% | −0.23 | −0.60 | −0.93 | −0.59 |
| 10 | 4.28 | O 46% | 0.05 | −0.44 | 0.04 | −0.11 |
| 11 | 4.33 | O 87% | −0.30 | −0.93 | −0.55 | −0.59 |
| 12 | 4.39 | O 61% | 0.34 | 0.54 | 0.46 | 0.45 |
| 13 | 4.59 | O 92% | 1.07 | −1.04 | 0.01 | 0.02 |
| 14 | 5.05 | O 57% | 0.79 | 0.01 | −0.61 | 0.06 |
| 15 | 5.13 | O 72% | −1.18 | 1.53 | −0.05 | 0.10 |
| 16 | 5.20 | O 67% | 0.20 | 0.66 | −0.34 | 0.17 |
| 17 | 5.31 | O 57% | 0.48 | 0.29 | 0.89 | 0.55 |
| 18 | 5.66 | O 67% | −0.59 | −0.14 | 1.38 | 0.22 |
| 19 | 5.74 | O 54% | 0.03 | −0.07 | 1.17 | 0.37 |
| 20 | 5.84 | O 77% | −0.05 | −0.08 | 0.95 | 0.27 |
| 21 | 6.01 | O 50% | 0.25 | −0.31 | 0.25 | 0.06 |
| 22 | 6.04 | O 42% | 0.93 | 0.16 | 0.06 | 0.39 |
| 23 | 6.21 | O 46% | 0.62 | 0.55 | −0.02 | 0.39 |
| 24 | 6.53 | O 74% | −0.47 | 0.63 | 1.00 | 0.38 |
| 25 | 6.60 | O 58% | 0.89 | 0.49 | 0.60 | 0.66 |
| 26 | 6.63 | O 85% | −0.18 | −0.02 | 1.07 | 0.29 |
| 27 | 6.81 | O 59% | 1.02 | 0.29 | 2.29 | 1.20 |
| 28 | 6.95 | O 68% | 0.66 | 1.14 | 0.80 | 0.87 |
| 29 | 7.09 | O 55% | 1.99 | 1.41 | 0.33 | 1.24 |
| 30 | 7.13 | O 34% | 0.30 | −0.16 | 1.71 | 0.62 |
| 31 | 7.51 | O 60% | −0.26 | 0.15 | 3.98 | 1.29 |
| 32 | 7.62 | O 49% | 0.21 | 0.61 | 1.03 | 0.61 |
| 33 | 7.77 | O 51% | 1.07 | 0.90 | 2.84 | 1.60 |
| 34 | 7.99 | O 64% | 1.11 | 0.60 | 1.39 | 1.03 |
| 35 | 8.20 | O 49% | 0.89 | 0.84 | 0.58 | 0.77 |
| 36 | 8.39 | O 51% | 0.47 | 0.72 | 1.63 | 0.94 |
| 37 | 8.49 | O 64% | 1.20 | 0.96 | 1.40 | 1.19 |
| 38 | 8.68 | O 55% | 0.55 | 1.12 | 3.63 | 1.77 |
| 39 | 8.77 | O 64% | 1.15 | 0.45 | 4.51 | 2.03 |
| 40 | 8.85 | O 44% | 0.83 | 1.03 | 2.96 | 1.61 |
| 41 | 9.30 | O 66% | 1.02 | 0.71 | 0.64 | 0.79 |
| 42 | 9.33 | O 51% | 1.19 | 0.97 | 1.67 | 1.28 |
| 43 | 9.58 | O 62% | 1.24 | 1.26 | 1.92 | 1.47 |
| 44 | 10.14 | O 64% | 2.65 | 1.60 | 1.02 | 1.76 |
| 45 | 10.64 | Mg 66% | 2.32 | 0.69 | 0.85 | 1.29 |
| 46 | 10.89 | O 60% | 0.77 | 0.44 | 0.31 | 0.51 |
| 47 | 11.01 | O 72% | 1.39 | 1.29 | 0.69 | 1.13 |
| 48 | 11.24 | O 50% | 1.83 | 1.54 | 0.78 | 1.38 |
| 49 | 11.30 | O 90% | 0.84 | 1.24 | 0.82 | 0.97 |
| 50 | 11.42 | O 62% | 2.18 | 1.40 | 0.78 | 1.46 |
| 51 | 11.72 | O 70% | 0.85 | 0.51 | 0.27 | 0.54 |
| 52 | 11.76 | O 89% | 0.93 | 0.68 | −0.05 | 0.52 |
| 53 | 12.48 | O 86% | 0.95 | 1.29 | 0.97 | 1.07 |
| 54 | 12.56 | O 74% | 0.98 | 0.81 | 0.48 | 0.76 |
| 55 | 12.99 | O 84% | 1.63 | 0.88 | 0.71 | 1.07 |
| 56 | 13.19 | O 90% | 0.94 | 0.83 | 0.77 | 0.85 |
| 57 | 13.19 | O 88% | 0.94 | 0.83 | 0.77 | 0.85 |
| 58 | 13.46 | O 83% | 0.74 | 0.48 | 0.79 | 0.67 |
| 59 | 14.07 | O 79% | 1.09 | 0.76 | 0.73 | 0.86 |
| 60 | 14.16 | O 84% | 1.15 | 0.68 | 0.81 | 0.88 |
| 61 | 14.31 | O 95% | 0.69 | 0.68 | 0.95 | 0.77 |
| 62 | 14.35 | O 89% | 0.93 | 0.62 | 0.83 | 0.79 |
| 63 | 15.02 | O 84% | 0.51 | 0.33 | 1.16 | 0.67 |
| 64 | 15.18 | O 91% | 0.66 | 0.51 | 1.02 | 0.73 |
| 65 | 15.44 | O 90% | 0.73 | 0.42 | 0.71 | 0.62 |
| 66 | 15.56 | O 94% | 0.63 | 0.37 | 0.72 | 0.57 |
| 67 | 16.20 | O 72% | 0.42 | 0.20 | 0.27 | 0.30 |
| 68 | 16.64 | O 76% | 0.63 | 0.55 | 0.46 | 0.54 |
| 69 | 16.66 | O 65% | 0.45 | 0.26 | 0.27 | 0.33 |
| 70 | 16.76 | O 71% | 0.46 | 0.38 | 0.43 | 0.42 |
| 71 | 17.00 | O 55% | 1.10 | 0.28 | 0.25 | 0.54 |
| 72 | 17.37 | O 60% | 0.96 | 0.39 | 0.25 | 0.53 |
| 73 | 17.92 | O 64% | 0.12 | 0.27 | 0.55 | 0.31 |
| 74 | 18.43 | O 63% | 0.19 | 0.33 | 0.59 | 0.37 |
| 75 | 18.57 | P 45% | 0.41 | 0.17 | 1.32 | 0.63 |
| 76 | 18.72 | O 43% | 0.31 | 0.17 | 1.37 | 0.62 |
| 77 | 18.75 | O 74% | 0.28 | 0.15 | 0.48 | 0.30 |
| 78 | 18.91 | O 72% | 0.38 | 0.36 | 0.53 | 0.42 |
| 79 | 20.19 | O 65% | 0.72 | 0.43 | 0.61 | 0.59 |
| 80 | 20.24 | O 73% | 0.57 | 0.43 | 0.37 | 0.46 |
| 81 | 20.27 | O 67% | 0.66 | 0.25 | 1.10 | 0.67 |
| 82 | 20.29 | O 63% | 0.76 | 0.33 | 1.09 | 0.73 |
| 83 | 20.41 | O 66% | 0.61 | 0.50 | 0.35 | 0.48 |
| 84 | 21.05 | O 67% | 0.59 | 0.43 | 0.52 | 0.51 |
| 85 | 28.70 | O 71% | 0.46 | 0.31 | 0.70 | 0.49 |
| 86 | 28.92 | O 74% | 0.64 | 0.32 | 1.14 | 0.70 |
| 87 | 29.10 | O 73% | 0.63 | 0.46 | 1.12 | 0.74 |
| 88 | 29.85 | O 83% | 0.31 | 0.20 | 0.55 | 0.35 |
| 89 | 30.11 | O 76% | 0.27 | 0.37 | 0.42 | 0.35 |
| 90 | 30.49 | O 80% | 0.40 | 0.12 | 0.96 | 0.49 |
| 91 | 30.51 | O 91% | 0.58 | 0.43 | 0.49 | 0.50 |
| 92 | 30.69 | O 96% | 0.54 | 0.38 | 0.41 | 0.44 |
| 93 | 30.98 | O 96% | 0.61 | 0.40 | 0.52 | 0.51 |
| 94 | 31.41 | O 84% | 0.69 | 0.45 | 0.53 | 0.55 |
| 95 | 31.77 | O 59% | 0.58 | 0.37 | 0.63 | 0.53 |
| 96 | 31.86 | O 81% | 0.58 | 0.35 | 1.30 | 0.74 |
| 97 | 31.89 | O 58% | 0.56 | 0.39 | 0.48 | 0.48 |
| 98 | 32.46 | O 65% | 0.58 | 0.32 | 0.57 | 0.49 |
| 99 | 32.97 | O 57% | 0.56 | 0.76 | 0.18 | 0.50 |
| 100 | 33.24 | O 62% | 0.64 | 0.68 | 0.34 | 0.55 |
| 101 | 33.42 | O 57% | 0.48 | 0.78 | 0.25 | 0.51 |
| 102 | 33.82 | O 82% | 0.72 | 0.32 | 0.67 | 0.57 |
| 103 | 34.32 | O 76% | 0.80 | 0.29 | 0.58 | 0.55 |
| 104 | 34.54 | O 61% | 0.59 | 0.66 | 0.28 | 0.51 |
| 105 | 36.30 | O 71% | 0.72 | 0.26 | 0.67 | 0.55 |
| 106 | 36.68 | O 67% | 0.68 | 0.18 | 0.57 | 0.48 |
| 107 | 38.38 | O 59% | 0.69 | 0.29 | 0.57 | 0.52 |
| 108 | 38.65 | O 60% | 0.66 | 0.31 | 0.57 | 0.51 |

Over the whole mesh, with the branches numbered by frequency at each wave vector:

| Branch | Range (THz) | Mean γ | Its standard deviation | Heat capacity at 300 K (k) | Mostly |
| --- | --- | --- | --- | --- | --- |
| 1 | 0.36 to 2.85 | −0.63 | 0.66 | 0.991 | O 46% |
| 2 | 0.58 to 3.05 | 0.02 | 0.89 | 0.988 | O 49% |
| 3 | 0.89 to 3.26 | −0.67 | 0.85 | 0.984 | O 58% |
| 4 | 2.22 to 3.36 | −0.54 | 0.68 | 0.982 | O 59% |
| 5 | 2.72 to 3.65 | −0.24 | 0.62 | 0.978 | O 59% |
| 6 | 3.04 to 3.75 | −0.16 | 0.44 | 0.976 | O 61% |
| 7 | 3.11 to 3.89 | −0.02 | 0.47 | 0.973 | O 59% |
| 8 | 3.42 to 4.14 | 0.08 | 0.42 | 0.970 | O 61% |
| 9 | 3.53 to 4.31 | 0.13 | 0.40 | 0.967 | O 61% |
| 10 | 3.94 to 4.47 | 0.18 | 0.37 | 0.963 | O 63% |
| 11 | 4.20 to 4.74 | 0.04 | 0.29 | 0.959 | O 74% |
| 12 | 4.31 to 4.90 | 0.23 | 0.35 | 0.956 | O 70% |
| 13 | 4.42 to 5.17 | 0.32 | 0.45 | 0.952 | O 61% |
| 14 | 4.75 to 5.28 | 0.12 | 0.34 | 0.948 | O 61% |
| 15 | 4.89 to 5.40 | 0.26 | 0.28 | 0.946 | O 61% |
| 16 | 5.01 to 5.51 | 0.29 | 0.25 | 0.944 | O 62% |
| 17 | 5.19 to 5.66 | 0.17 | 0.27 | 0.940 | O 62% |
| 18 | 5.30 to 5.90 | 0.26 | 0.28 | 0.936 | O 63% |
| 19 | 5.45 to 6.12 | 0.50 | 0.24 | 0.932 | O 62% |
| 20 | 5.55 to 6.30 | 0.52 | 0.20 | 0.929 | O 61% |
| 21 | 5.68 to 6.41 | 0.52 | 0.24 | 0.926 | O 57% |
| 22 | 5.93 to 6.47 | 0.42 | 0.25 | 0.922 | O 59% |
| 23 | 6.14 to 6.69 | 0.52 | 0.23 | 0.918 | O 59% |
| 24 | 6.24 to 6.82 | 0.63 | 0.24 | 0.914 | O 61% |
| 25 | 6.41 to 6.91 | 0.76 | 0.28 | 0.911 | O 58% |
| 26 | 6.59 to 7.03 | 0.87 | 0.25 | 0.908 | O 60% |
| 27 | 6.67 to 7.19 | 0.86 | 0.25 | 0.904 | O 61% |
| 28 | 6.78 to 7.28 | 0.91 | 0.26 | 0.901 | O 60% |
| 29 | 6.91 to 7.45 | 1.01 | 0.26 | 0.896 | O 60% |
| 30 | 7.12 to 7.55 | 1.13 | 0.22 | 0.893 | O 59% |
| 31 | 7.29 to 7.68 | 1.22 | 0.25 | 0.888 | O 55% |
| 32 | 7.49 to 7.86 | 1.16 | 0.29 | 0.884 | O 55% |
| 33 | 7.64 to 8.03 | 1.22 | 0.38 | 0.878 | O 53% |
| 34 | 7.75 to 8.27 | 1.27 | 0.43 | 0.874 | O 53% |
| 35 | 7.98 to 8.40 | 1.26 | 0.41 | 0.869 | O 51% |
| 36 | 8.15 to 8.52 | 1.17 | 0.39 | 0.865 | O 55% |
| 37 | 8.30 to 8.86 | 1.08 | 0.30 | 0.859 | O 54% |
| 38 | 8.44 to 9.14 | 1.13 | 0.43 | 0.854 | O 53% |
| 39 | 8.54 to 9.21 | 0.91 | 0.33 | 0.848 | O 58% |
| 40 | 8.90 to 9.45 | 1.31 | 0.35 | 0.838 | O 61% |
| 41 | 9.16 to 9.54 | 1.17 | 0.29 | 0.832 | O 56% |
| 42 | 9.31 to 9.85 | 1.14 | 0.20 | 0.826 | O 56% |
| 43 | 9.56 to 10.12 | 1.32 | 0.21 | 0.817 | O 58% |
| 44 | 9.72 to 10.68 | 1.22 | 0.21 | 0.809 | O 50% |
| 45 | 9.81 to 11.13 | 1.18 | 0.23 | 0.794 | Mg 49% |
| 46 | 9.87 to 11.27 | 0.93 | 0.18 | 0.786 | O 48% |
| 47 | 11.10 to 11.81 | 0.84 | 0.41 | 0.764 | O 80% |
| 48 | 11.25 to 11.93 | 0.74 | 0.41 | 0.759 | O 75% |
| 49 | 11.30 to 12.00 | 0.80 | 0.30 | 0.755 | O 74% |
| 50 | 11.46 to 12.07 | 0.81 | 0.34 | 0.749 | O 76% |
| 51 | 11.64 to 12.17 | 0.84 | 0.33 | 0.743 | O 73% |
| 52 | 11.79 to 12.37 | 1.13 | 0.30 | 0.739 | O 72% |
| 53 | 12.12 to 12.57 | 1.08 | 0.14 | 0.730 | O 73% |
| 54 | 12.25 to 12.74 | 1.10 | 0.16 | 0.726 | O 74% |
| 55 | 12.75 to 13.17 | 0.75 | 0.08 | 0.707 | O 89% |
| 56 | 13.02 to 13.33 | 0.80 | 0.11 | 0.700 | O 86% |
| 57 | 13.17 to 13.66 | 0.78 | 0.12 | 0.692 | O 85% |
| 58 | 13.41 to 13.78 | 0.72 | 0.11 | 0.684 | O 82% |
| 59 | 13.80 to 14.11 | 0.92 | 0.08 | 0.670 | O 83% |
| 60 | 13.87 to 14.28 | 0.93 | 0.11 | 0.665 | O 82% |
| 61 | 14.18 to 14.59 | 0.84 | 0.11 | 0.654 | O 86% |
| 62 | 14.32 to 14.86 | 0.83 | 0.09 | 0.649 | O 84% |
| 63 | 14.54 to 15.10 | 0.80 | 0.06 | 0.638 | O 85% |
| 64 | 14.65 to 15.28 | 0.78 | 0.05 | 0.633 | O 88% |
| 65 | 15.18 to 15.46 | 0.63 | 0.03 | 0.621 | O 93% |
| 66 | 15.36 to 15.78 | 0.58 | 0.03 | 0.614 | O 93% |
| 67 | 16.22 to 16.53 | 0.38 | 0.05 | 0.582 | O 71% |
| 68 | 16.45 to 16.65 | 0.41 | 0.05 | 0.574 | O 71% |
| 69 | 16.57 to 16.78 | 0.49 | 0.06 | 0.570 | O 72% |
| 70 | 16.64 to 16.97 | 0.50 | 0.04 | 0.567 | O 73% |
| 71 | 17.00 to 17.23 | 0.47 | 0.11 | 0.555 | O 55% |
| 72 | 17.07 to 17.39 | 0.41 | 0.11 | 0.549 | O 56% |
| 73 | 17.27 to 18.38 | 0.40 | 0.08 | 0.531 | O 52% |
| 74 | 17.38 to 18.45 | 0.47 | 0.07 | 0.527 | O 48% |
| 75 | 18.22 to 18.63 | 0.40 | 0.06 | 0.508 | O 64% |
| 76 | 18.43 to 18.71 | 0.39 | 0.04 | 0.504 | O 67% |
| 77 | 18.65 to 18.91 | 0.36 | 0.06 | 0.496 | O 71% |
| 78 | 18.78 to 19.12 | 0.39 | 0.03 | 0.489 | O 72% |
| 79 | 19.90 to 20.34 | 0.52 | 0.03 | 0.449 | O 68% |
| 80 | 20.10 to 20.46 | 0.54 | 0.08 | 0.445 | O 68% |
| 81 | 20.23 to 20.63 | 0.56 | 0.09 | 0.439 | O 67% |
| 82 | 20.32 to 20.81 | 0.69 | 0.11 | 0.434 | O 64% |
| 83 | 20.47 to 20.93 | 0.64 | 0.10 | 0.429 | O 66% |
| 84 | 20.78 to 21.20 | 0.60 | 0.09 | 0.421 | O 66% |
| 85 | 27.41 to 28.86 | 0.69 | 0.06 | 0.230 | O 72% |
| 86 | 27.97 to 29.05 | 0.62 | 0.07 | 0.219 | O 71% |
| 87 | 28.88 to 29.57 | 0.48 | 0.09 | 0.208 | O 71% |
| 88 | 29.52 to 30.13 | 0.33 | 0.05 | 0.196 | O 77% |
| 89 | 29.96 to 30.68 | 0.40 | 0.04 | 0.185 | O 88% |
| 90 | 30.52 to 30.81 | 0.45 | 0.06 | 0.181 | O 92% |
| 91 | 30.66 to 31.01 | 0.46 | 0.04 | 0.178 | O 93% |
| 92 | 30.70 to 31.23 | 0.48 | 0.06 | 0.176 | O 90% |
| 93 | 30.95 to 31.65 | 0.58 | 0.05 | 0.171 | O 78% |
| 94 | 31.21 to 31.86 | 0.62 | 0.09 | 0.166 | O 76% |
| 95 | 31.43 to 31.92 | 0.68 | 0.08 | 0.162 | O 75% |
| 96 | 31.62 to 32.11 | 0.66 | 0.09 | 0.160 | O 73% |
| 97 | 31.95 to 32.49 | 0.52 | 0.03 | 0.156 | O 63% |
| 98 | 32.14 to 33.08 | 0.49 | 0.03 | 0.150 | O 61% |
| 99 | 32.95 to 33.39 | 0.52 | 0.02 | 0.141 | O 60% |
| 100 | 33.08 to 33.46 | 0.51 | 0.01 | 0.139 | O 59% |
| 101 | 33.40 to 34.68 | 0.56 | 0.02 | 0.128 | O 72% |
| 102 | 33.83 to 34.98 | 0.51 | 0.04 | 0.123 | O 71% |
| 103 | 34.27 to 35.23 | 0.46 | 0.06 | 0.120 | O 66% |
| 104 | 34.54 to 35.79 | 0.49 | 0.03 | 0.117 | O 63% |
| 105 | 35.44 to 36.71 | 0.53 | 0.03 | 0.105 | O 70% |
| 106 | 35.48 to 37.18 | 0.53 | 0.03 | 0.102 | O 69% |
| 107 | 38.27 to 38.69 | 0.51 | 0.00 | 0.081 | O 59% |
| 108 | 38.53 to 40.31 | 0.50 | 0.01 | 0.076 | O 60% |

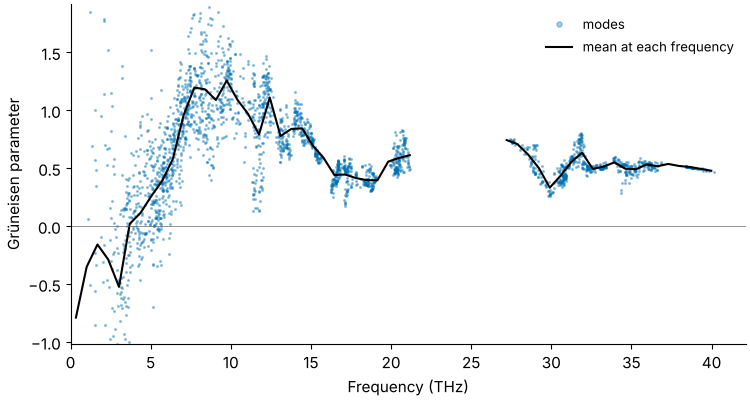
The volume Grüneisen parameters of 2,500 modes of S3 picked at random from the mesh, of which 21 lie outside the plot. A positive one softens as the crystal swells. Modes with a negative one hold 11.4% of the heat capacity at 300 K.

#### Expansion to first order

Warming at a fixed cell builds up a thermal pressure, positive in compression, whose slope with temperature is Σ c·γᵢ/V over the modes, where c is a mode's heat capacity. Letting the cell yield turns that into α = S·Σ c·γ/V. At 300 K, Cv = 1.9016 k per atom and V = 12.109 Å³ per atom, so Cv/V = 2.1682 MPa/K.

| Direction | γ, weighted by heat capacity | Thermal pressure's slope (MPa/K) | α (10⁻⁶/K) |
| --- | --- | --- | --- |
| xx | 0.566 | 1.228 | 2.58 |
| yy | 0.454 | 0.983 | 4.22 |
| zz | 0.791 | 1.715 | 5.81 |
| yz | 0.000 | 0.000 | 0.00 |
| xz | −0.014 | −0.031 | −0.43 |
| xy | 0.000 | 0.000 | 0.00 |

The first three add up to a volume coefficient of 12.6×10⁻⁶/K, and the shears are engineering strains. The tensor's principal values are 2.6, 4.2, 5.8×10⁻⁶/K. Zero-point motion alone swells the static cell by 0.75% in volume. The heat capacity at constant pressure adds T·V·α·C·α, which is 0.0046 k per atom at 300 K.

| T (K) | γ = αBV/Cv | α along a (10⁻⁶/K) | along b | along c | α volume | Volume over the static one (%) | Cp (J/(K mol of atoms)) |
| --- | --- | --- | --- | --- | --- | --- | --- |
| 30 | −0.217 | −0.02 | −0.09 | 0.00 | −0.16 | 0.748 | 0.501 |
| 40 | −0.104 | −0.05 | −0.10 | 0.06 | −0.16 | 0.747 | 1.065 |
| 50 | 0.007 | −0.08 | −0.04 | 0.23 | 0.02 | 0.747 | 1.765 |
| 75 | 0.224 | −0.08 | 0.35 | 1.00 | 1.21 | 0.749 | 3.755 |
| 100 | 0.357 | 0.11 | 0.94 | 1.88 | 2.94 | 0.754 | 5.733 |
| 125 | 0.436 | 0.43 | 1.56 | 2.66 | 4.73 | 0.763 | 7.554 |
| 150 | 0.483 | 0.80 | 2.12 | 3.30 | 6.37 | 0.777 | 9.187 |
| 200 | 0.530 | 1.51 | 3.04 | 4.25 | 9.06 | 0.816 | 11.925 |
| 250 | 0.548 | 2.10 | 3.72 | 4.93 | 11.08 | 0.867 | 14.097 |
| 300 | 0.555 | 2.58 | 4.22 | 5.44 | 12.61 | 0.926 | 15.849 |
| 350 | 0.558 | 2.96 | 4.61 | 5.83 | 13.81 | 0.992 | 17.277 |
| 400 | 0.559 | 3.27 | 4.92 | 6.14 | 14.77 | 1.064 | 18.448 |
| 450 | 0.559 | 3.53 | 5.16 | 6.39 | 15.53 | 1.140 | 19.409 |
| 500 | 0.559 | 3.73 | 5.36 | 6.59 | 16.15 | 1.219 | 20.202 |
| 600 | 0.559 | 4.05 | 5.65 | 6.89 | 17.07 | 1.385 | 21.408 |
| 700 | 0.558 | 4.27 | 5.84 | 7.10 | 17.70 | 1.559 | 22.257 |
| 800 | 0.557 | 4.42 | 5.98 | 7.24 | 18.14 | 1.739 | 22.873 |
| 900 | 0.557 | 4.54 | 6.08 | 7.35 | 18.47 | 1.922 | 23.334 |
| 1000 | 0.556 | 4.62 | 6.16 | 7.42 | 18.71 | 2.108 | 23.687 |

Under 30 K the mesh is too coarse for the few modes that count.

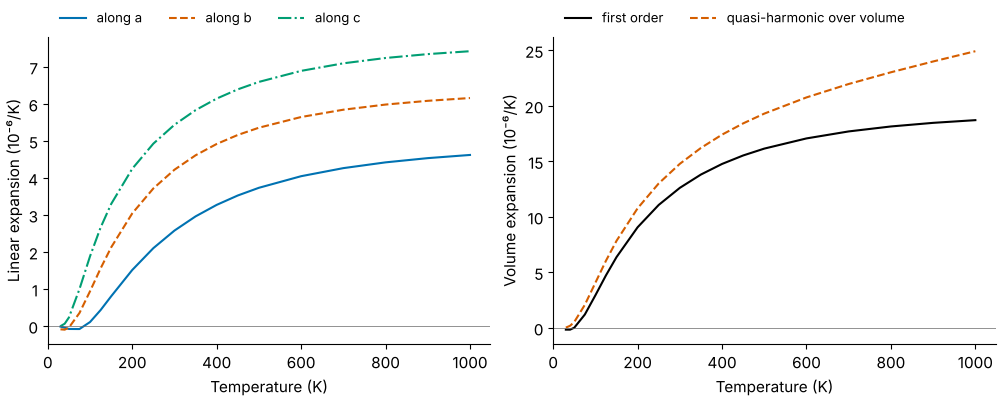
The coefficients of thermal expansion of S3, along the conventional cell's axes to first order (left) and of its volume (right). The quasi-harmonic curve ends where its least free energy leaves the volumes in the fit, or at 1,000 K.

#### The quasi-harmonic approximation over volume

At each of these volumes the cell's shape and the atoms were relaxed in the static potential, and the phonons were calculated again. Energies are in meV per atom, the static one being measured from the static minimum.

| Change (%) | Volume (Å³/atom) | Static energy | Static pressure (GPa) | Lowest mode (THz) | Mean (THz) | Phonons' free energy at 0 K | 300 K | 600 K | 900 K | In the fit |
| --- | --- | --- | --- | --- | --- | --- | --- | --- | --- | --- |
| −3.5 | 11.685 | 4.59 | 3.534 | 0.32 | 15.848 | 98.31 | 78.85 | 12.43 | −87.45 | yes |
| −2.0 | 11.867 | 1.48 | 1.974 | 0.35 | 15.717 | 97.50 | 77.87 | 10.99 | −89.45 | yes |
| −1.0 | 11.988 | 0.37 | 0.971 | 0.34 | 15.630 | 96.96 | 77.22 | 10.01 | −90.80 | yes |
| 0.0 | 12.109 | 0.00 | 0.000 | 0.36 | 15.543 | 96.42 | 76.55 | 9.02 | −92.17 | yes |
| 1.0 | 12.230 | 0.36 | −0.937 | 0.37 | 15.456 | 95.88 | 75.88 | 8.01 | −93.58 | yes |
| 2.0 | 12.351 | 1.41 | −1.836 | 0.36 | 15.367 | 95.33 | 75.17 | 6.92 | −95.10 | yes |
| 3.5 | 12.533 | 4.22 | −3.102 | 0.38 | 15.236 | 94.51 | 74.08 | 5.24 | −97.45 | yes |
| 5.0 | 12.715 | 8.40 | −4.257 | 0.38 | 15.108 | 93.72 | 72.98 | 3.50 | −99.91 | yes |
| 7.0 | 12.957 | 15.86 | −5.580 | 0.37 | 14.956 | 92.78 | 71.59 | 1.26 | −103.09 | yes |
| 9.5 | 13.259 | 27.52 | −6.462 | 0.77i | 14.814 | 91.90 | 69.54 | −2.36 | −108.31 | no |

Modes that are imaginary or under 0.1 THz are left out of the sums, and take their entropy with them. So the fit uses the longest run of volumes round the static one in which a real lowest mode keeps a third of its frequency, the share that is left out changes by under 0.05%, the cell relaxed, and the results lie on smooth curves.

The static energy is fitted by a third-order Birch–Murnaghan curve, which gives the calculated pressures within 0.09 GPa, and the phonons' free energy by a parabola, which misses it at 300 K by at most 0.047 meV per atom. Their sum F is least at the equilibrium volume. There B = V·∂²F/∂V², α = (∂s/∂V)/B with s the entropy, and Cp = Cv + T·V·B·α².

| T (K) | Volume (Å³/atom) | B (GPa) | α volume (10⁻⁶/K) | The same to first order | Cp (J/(K mol of atoms)) |
| --- | --- | --- | --- | --- | --- |
| 0 | 12.1990 | 93.0 | 0.0 | 0.0 | 0.000 |
| 50 | 12.1990 | 93.0 | 0.5 | 0.0 | 1.773 |
| 75 | 12.1993 | 92.8 | 2.1 | 1.2 | 3.782 |
| 100 | 12.2002 | 92.6 | 4.1 | 2.9 | 5.775 |
| 125 | 12.2018 | 92.4 | 6.0 | 4.7 | 7.605 |
| 150 | 12.2040 | 92.1 | 7.8 | 6.4 | 9.242 |
| 200 | 12.2098 | 91.6 | 10.8 | 9.1 | 11.984 |
| 250 | 12.2171 | 91.0 | 13.0 | 11.1 | 14.157 |
| 300 | 12.2257 | 90.3 | 14.8 | 12.6 | 15.911 |
| 350 | 12.2349 | 89.7 | 16.2 | 13.8 | 17.341 |
| 400 | 12.2454 | 89.0 | 17.4 | 14.8 | 18.513 |
| 450 | 12.2562 | 88.3 | 18.4 | 15.5 | 19.477 |
| 500 | 12.2679 | 87.7 | 19.3 | 16.1 | 20.273 |
| 600 | 12.2924 | 86.3 | 20.8 | 17.1 | 21.484 |
| 700 | 12.3188 | 84.8 | 22.0 | 17.7 | 22.343 |
| 800 | 12.3465 | 83.4 | 23.0 | 18.1 | 22.973 |
| 900 | 12.3757 | 81.9 | 24.0 | 18.5 | 23.450 |
| 1000 | 12.4059 | 80.4 | 24.9 | 18.7 | 23.824 |

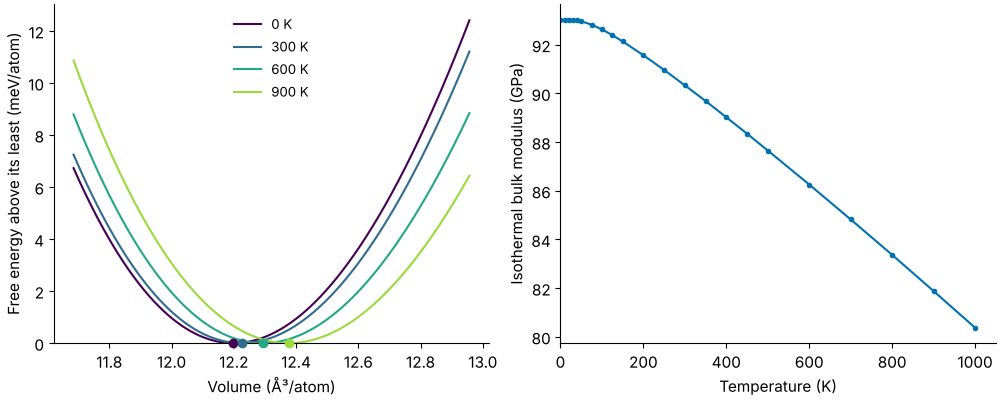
The fitted quasi-harmonic free energy of S3 against volume, each curve measured from its own lowest value, with a dot on each minimum that lies inside the range (left). The bulk modulus is the curvature at the minimum (right).

#### Error bars

The first-order calculation was repeated with a supercell of 1548 atoms, a mesh of 8×6×4 and strains of ±1.0%. Its lowest mode is 0.49 THz. At 300 K the two runs give the following.

| Run | α along a (10⁻⁶/K) | along b | along c | α volume | γ = αBV/Cv | Static B (GPa) | Cp (J/(K mol of atoms)) | Entropy (J/(K mol of atoms)) |
| --- | --- | --- | --- | --- | --- | --- | --- | --- |
| Main | 2.58 | 4.22 | 5.44 | 12.61 | 0.56 | 95.46 | 15.85 | 14.79 |
| Repeated | 2.63 | 4.33 | 5.46 | 12.73 | 0.56 | 95.41 | 15.85 | 14.79 |

The fit over volume was repeated without an outer volume.

| Fit | B (GPa) | α volume (10⁻⁶/K) |
| --- | --- | --- |
| All volumes | 90.33 | 14.78 |
| Without the smallest | 91.38 | 14.51 |
| Without the largest | 90.08 | 14.89 |

| Value | Source | Arithmetic | Change |
| --- | --- | --- | --- |
| Volume expansion, first order (10⁻⁶/K) | supercell, mesh and strain | 12.73 − 12.61 | 0.12 |
| Volume expansion, first order (10⁻⁶/K) | the two theories | 14.78 − 12.61 | 2.17 |
| Volume expansion, quasi-harmonic over volume (10⁻⁶/K) | the two theories | 12.61 − 14.78 | −2.17 |
| Volume expansion, quasi-harmonic over volume (10⁻⁶/K) | the fit's range | 14.51 − 14.78 | −0.27 |
| Grüneisen parameter, αBV/Cv | supercell, mesh and strain | 0.56 − 0.56 | 0.00 |
| Grüneisen parameter, αBV/Cv | the two theories | 2.17 × 0.0440, which is BV/Cv in 10⁶ K | 0.10 |
| Cp (J/(K mol of atoms)) | supercell, mesh and strain | 15.85 − 15.85 | 0.00 |
| Cp (J/(K mol of atoms)) | the expansion's bar | 2 × 2.17/12.61 × 0.04, which is Cp − Cv | 0.01 |
| Vibrational entropy (J/(K mol of atoms)) | supercell, mesh and strain | 14.79 − 14.79 | 0.00 |
| Static bulk modulus (GPa) | supercell, mesh and strain | 95.41 − 95.46 | −0.05 |
| Bulk modulus, quasi-harmonic over volume (GPa) | the fit's range | 91.38 − 90.33 | 1.05 |

A value's bar is the root of the sum of the squares of its changes, and at least one in the last place that is printed.

### The polymorph's values

| At 300 K | Value | Error bar | The bar covers |
| --- | --- | --- | --- |
| Volume expansion, first order (10⁻⁶/K) | 12.6 | ±2.2 | supercell, mesh and strain; the two theories |
| Volume expansion, quasi-harmonic over volume (10⁻⁶/K) | 14.8 | ±2.2 | the two theories; the fit's range |
| Grüneisen parameter, αBV/Cv | 0.56 | ±0.10 | supercell, mesh and strain; the two theories |
| Cp (J/(K mol of atoms)) | 15.85 | ±0.01 | supercell, mesh and strain; the expansion's bar |
| Vibrational entropy (J/(K mol of atoms)) | 14.79 | ±0.01 | supercell, mesh and strain |
| Static bulk modulus (GPa) | 95.5 | ±0.1 | supercell, mesh and strain |
| Bulk modulus, quasi-harmonic over volume (GPa) | 90.3 | ±1.1 | the fit's range |
| Cp (J/(g K)) | 0.627 | ±0.001 | supercell, mesh and strain; the expansion's bar |
| Debye temperature of the hot limit, from the mean square frequency (K) | 1159 | not calculated | nothing |

The linear expansion of S3 at 300 K, to first order and in 10⁻⁶/K, is:

| Run | Along a | Along b | Along c | Least principal value | Middle | Greatest |
| --- | --- | --- | --- | --- | --- | --- |
| Main | 2.6 | 4.2 | 5.4 | 2.6 | 4.2 | 5.8 |
| Repeated with other settings | 2.6 | 4.3 | 5.5 | 2.6 | 4.3 | 5.8 |

As a test, six supercells were drawn from the harmonic phonons' own distribution of displacements, with zero-point motion. This is the rms force that the harmonic constants miss in them, as a share of the whole, at the first of 100, 300 and 600 K where it passes 40%. The test's supercell is smaller than the phonons', and has harmonic constants of its own. A large share need not shift an element's mean frequency much.

| T (K) | All atoms of S3 | O | Mg | P | Sb |
| --- | --- | --- | --- | --- | --- |
| 600 | 26% | 28% | 42% | 22% | 23% |

No bar covers anharmonicity beyond the quasi-harmonic level or the functional's error. With the force constants interpolated between the supercell's own wave vectors, S3 has imaginary modes down to 0.18i THz, which are left out of any sum that meets them. At q = (0, 1/4, 0) in the conventional cell's reciprocal axes, interpolation gives 0.18i THz, and a supercell that holds that wave vector gives 0.38 THz. So that mode is an artefact of the interpolation. For Mg in S3 42% of the rms force isn't harmonic at 600 K, so that element's motion is rough from there. No separate long-range electric term is added to the phonons, so the splitting of longitudinal from transverse optical modes is missing at Γ and rough near it. Values above room temperature assume that the phase survives.

## Thermal conductivity of the lattice of polymorph S3

The phonons here are calculated in the learned interatomic potential that was used for the structure search.

Phonons carry heat in two ways. Each mode travels as a particle until it is scattered, which gives κ = Σ c·v·v·τ/V from its heat capacity c, group velocity v and lifetime τ. Where branches lie closer together than their widths, heat also passes between them like a wave. That second part, the coherence, comes from the terms of the Green–Kubo formula that join two different branches at one wave vector, each weighted by a Lorentzian of their difference in frequency with the sum of their widths. It is negligible in simple crystals, but its share grows with temperature, and it can dominate in large or soft cells. Both need the modes' widths, and so the cubic part of the energy.

### Polymorph S3

The structure (36 atoms in the primitive cell) is at rest in the potential, and its harmonic constants come from a supercell of 3384 atoms.

#### How anharmonic it is

Six supercells were drawn at each temperature from the harmonic phonons' own distribution of displacements, with zero-point motion and without modes under 0.3 THz. The measure is the rms of the force that the harmonic constants miss, over the rms of the whole force. The test's supercell is smaller than the phonons', and has harmonic constants of its own. Perturbation theory is taken here to be rough where that passes 0.4.

| T (K) | All atoms | O | Mg | P | Sb |
| --- | --- | --- | --- | --- | --- |
| 100 | 0.167 | 0.164 | 0.229 | 0.168 | 0.156 |
| 300 | 0.203 | 0.207 | 0.351 | 0.190 | 0.174 |
| 600 | 0.261 | 0.278 | 0.419 | 0.220 | 0.228 |

#### Third-order force constants

Each atom of the primitive cell was moved by ±0.03 Å along each axis, together with each atom within 5.29 Å of it, in a supercell of 144 atoms. That took 68,112 supercells. From the force F on a third atom, Φ = −[F(+,+) − F(+,−) − F(−,+) + F(−,−)]/(4h²), where h is the step. The constants were kept for the 51,444 ordered sets of three atoms, the first in the primitive cell, that all lie within that range of one another. They should not depend on the order of the three, and averaging over the orders changed them by 0.27%. They should also sum to zero over any one atom, since moving the whole crystal costs nothing. The cut-off breaks that rule slightly, and restoring it changed them by 0.41%.

#### Widths

A mode decays into two others, or merges with one, at a rate given by the golden rule, and its width is that rate over 2π. The sum runs over a mesh of 112 wave vectors, of which 44 are distinct, with tetrahedra for the conservation of energy. Natural isotopes add a width that doesn't depend on temperature. Widths here are full widths in THz, and a lifetime is τ = 1/(2π × width). These are the optical modes at Γ. The rule fails for a mode that is wider than its frequency, and overstates the isotopes' width in a flat branch. No separate long-range electric term is added to the phonons, so the splitting of longitudinal from transverse optical modes is missing at Γ and rough near it.

| Mode | THz | Width at 100 K | 300 K | 600 K | From isotopes | Lifetime at 300 K (ps) |
| --- | --- | --- | --- | --- | --- | --- |
| 4 | 2.38 | 0.0059 | 0.0346 | 0.0762 | 0.0000 | 4.59 |
| 5 | 2.98 | 0.0042 | 0.0228 | 0.0503 | 0.0001 | 6.94 |
| 6 | 3.20 | 0.0061 | 0.0330 | 0.0721 | 0.0001 | 4.80 |
| 7 | 3.20 | 0.0095 | 0.0502 | 0.1096 | 0.0003 | 3.15 |
| 8 | 3.44 | 0.0064 | 0.0351 | 0.0777 | 0.0002 | 4.51 |
| 9 | 3.66 | 0.0129 | 0.0660 | 0.1444 | 0.0002 | 2.40 |
| 10 | 4.28 | 0.0057 | 0.0371 | 0.0833 | 0.0002 | 4.27 |
| 11 | 4.33 | 0.0129 | 0.0681 | 0.1474 | 0.0004 | 2.32 |
| 12 | 4.39 | 0.0108 | 0.0664 | 0.1491 | 0.0002 | 2.39 |
| 13 | 4.59 | 0.0127 | 0.0712 | 0.1553 | 0.0002 | 2.23 |
| 14 | 5.05 | 0.0109 | 0.0617 | 0.1366 | 0.0004 | 2.56 |
| 15 | 5.13 | 0.0173 | 0.1042 | 0.2327 | 0.0007 | 1.52 |
| 16 | 5.20 | 0.0139 | 0.0668 | 0.1449 | 0.0005 | 2.37 |
| 17 | 5.31 | 0.0104 | 0.0599 | 0.1325 | 0.0017 | 2.59 |
| 18 | 5.66 | 0.0123 | 0.0770 | 0.1754 | 0.0012 | 2.04 |
| 19 | 5.74 | 0.0162 | 0.0781 | 0.1693 | 0.0015 | 2.00 |
| 20 | 5.84 | 0.0117 | 0.0648 | 0.1475 | 0.0005 | 2.44 |
| 21 | 6.01 | 0.0075 | 0.0354 | 0.0771 | 0.0016 | 4.30 |
| 22 | 6.04 | 0.0158 | 0.0820 | 0.1805 | 0.0012 | 1.91 |
| 23 | 6.21 | 0.0162 | 0.0894 | 0.1988 | 0.0024 | 1.74 |
| 24 | 6.53 | 0.0155 | 0.0814 | 0.1806 | 0.0008 | 1.93 |
| 25 | 6.60 | 0.0160 | 0.0775 | 0.1703 | 0.0003 | 2.05 |
| 26 | 6.63 | 0.0163 | 0.0825 | 0.1810 | 0.0006 | 1.91 |
| 27 | 6.81 | 0.0256 | 0.1257 | 0.2764 | 0.0044 | 1.22 |
| 28 | 6.95 | 0.0208 | 0.1174 | 0.2612 | 0.0031 | 1.32 |
| 29 | 7.09 | 0.0247 | 0.1199 | 0.2641 | 0.0015 | 1.31 |
| 30 | 7.13 | 0.0161 | 0.0818 | 0.1816 | 0.0032 | 1.87 |
| 31 | 7.51 | 0.0327 | 0.1415 | 0.3072 | 0.0075 | 1.07 |
| 32 | 7.62 | 0.0213 | 0.1024 | 0.2284 | 0.0028 | 1.51 |
| 33 | 7.77 | 0.0427 | 0.1566 | 0.3294 | 0.0027 | 0.999 |
| 34 | 7.99 | 0.0424 | 0.1595 | 0.3380 | 0.0057 | 0.963 |
| 35 | 8.20 | 0.0293 | 0.1148 | 0.2460 | 0.0071 | 1.31 |
| 36 | 8.39 | 0.0307 | 0.1122 | 0.2371 | 0.0049 | 1.36 |
| 37 | 8.49 | 0.0523 | 0.2029 | 0.4404 | 0.0057 | 0.763 |
| 38 | 8.68 | 0.0510 | 0.2159 | 0.4716 | 0.0050 | 0.721 |
| 39 | 8.77 | 0.0738 | 0.2759 | 0.5907 | 0.0027 | 0.571 |
| 40 | 8.85 | 0.0547 | 0.2320 | 0.5059 | 0.0027 | 0.678 |
| 41 | 9.30 | 0.0422 | 0.1313 | 0.2714 | 0.0017 | 1.20 |
| 42 | 9.33 | 0.0712 | 0.2563 | 0.5526 | 0.0062 | 0.606 |
| 43 | 9.58 | 0.0877 | 0.2750 | 0.5719 | 0.0015 | 0.576 |
| 44 | 10.14 | 0.0757 | 0.2191 | 0.4509 | 0.0028 | 0.717 |
| 45 | 10.64 | 0.1113 | 0.3176 | 0.6476 | 0.0154 | 0.478 |
| 46 | 10.89 | 0.0616 | 0.1984 | 0.4160 | 0.0098 | 0.764 |
| 47 | 11.01 | 0.0862 | 0.2517 | 0.5299 | 0.0039 | 0.623 |
| 48 | 11.24 | 0.1258 | 0.3187 | 0.6350 | 0.0048 | 0.492 |
| 49 | 11.30 | 0.1128 | 0.2893 | 0.5900 | 0.0006 | 0.549 |
| 50 | 11.42 | 0.1253 | 0.3328 | 0.6776 | 0.0083 | 0.467 |
| 51 | 11.72 | 0.0771 | 0.1965 | 0.3946 | 0.0109 | 0.767 |
| 52 | 11.76 | 0.0627 | 0.1750 | 0.3559 | 0.0030 | 0.894 |
| 53 | 12.48 | 0.0977 | 0.2450 | 0.4984 | 0.0015 | 0.646 |
| 54 | 12.56 | 0.1083 | 0.2687 | 0.5485 | 0.0008 | 0.591 |
| 55 | 12.99 | 0.0943 | 0.2463 | 0.5028 | 0.0019 | 0.641 |
| 56 | 13.19 | 0.0669 | 0.1595 | 0.3209 | 0.0030 | 0.980 |
| 57 | 13.19 | 0.1351 | 0.3106 | 0.6129 | 0.0038 | 0.506 |
| 58 | 13.46 | 0.0615 | 0.1538 | 0.3233 | 0.0015 | 1.02 |
| 59 | 14.07 | 0.1113 | 0.2466 | 0.4930 | 0.0077 | 0.626 |
| 60 | 14.16 | 0.1066 | 0.2330 | 0.4614 | 0.0042 | 0.671 |
| 61 | 14.31 | 0.1809 | 0.3695 | 0.7167 | 0.0006 | 0.430 |
| 62 | 14.35 | 0.1950 | 0.4241 | 0.8375 | 0.0019 | 0.374 |
| 63 | 15.02 | 0.0891 | 0.2475 | 0.5125 | 0.0058 | 0.628 |
| 64 | 15.18 | 0.1107 | 0.2681 | 0.5463 | 0.0002 | 0.593 |
| 65 | 15.44 | 0.1304 | 0.2674 | 0.5280 | 0.0064 | 0.581 |
| 66 | 15.56 | 0.1715 | 0.3295 | 0.6350 | 0.0018 | 0.480 |
| 67 | 16.20 | 0.0778 | 0.1646 | 0.3228 | 0.0000 | 0.967 |
| 68 | 16.64 | 0.1048 | 0.2075 | 0.4000 | 0.0025 | 0.758 |
| 69 | 16.66 | 0.0925 | 0.1846 | 0.3636 | 0.0064 | 0.833 |
| 70 | 16.76 | 0.0952 | 0.1855 | 0.3552 | 0.0025 | 0.847 |
| 71 | 17.00 | 0.1223 | 0.2609 | 0.5141 | 0.0000 | 0.610 |
| 72 | 17.37 | 0.1157 | 0.2475 | 0.4857 | 0.0023 | 0.637 |
| 73 | 17.92 | 0.1615 | 0.2852 | 0.5432 | 0.0003 | 0.557 |
| 74 | 18.43 | 0.1327 | 0.2357 | 0.4517 | 0.0027 | 0.668 |
| 75 | 18.57 | 0.0717 | 0.1458 | 0.3002 | 0.0009 | 1.08 |
| 76 | 18.72 | 0.0710 | 0.1409 | 0.2902 | 0.0008 | 1.12 |
| 77 | 18.75 | 0.0686 | 0.1292 | 0.2554 | 0.0056 | 1.18 |
| 78 | 18.91 | 0.1096 | 0.1910 | 0.3617 | 0.0026 | 0.822 |
| 79 | 20.19 | 0.1680 | 0.2914 | 0.5496 | 0.0032 | 0.540 |
| 80 | 20.24 | 0.2217 | 0.3764 | 0.6998 | 0.0047 | 0.418 |
| 81 | 20.27 | 0.2056 | 0.3754 | 0.7095 | 0.0030 | 0.421 |
| 82 | 20.29 | 0.2437 | 0.4344 | 0.8115 | 0.0027 | 0.364 |
| 83 | 20.41 | 0.2256 | 0.3895 | 0.7341 | 0.0031 | 0.405 |
| 84 | 21.05 | 0.2001 | 0.3477 | 0.6592 | 0.0028 | 0.454 |
| 85 | 28.70 | 0.0781 | 0.1480 | 0.2816 | 0.0052 | 1.04 |
| 86 | 28.92 | 0.0840 | 0.1681 | 0.3254 | 0.0079 | 0.904 |
| 87 | 29.10 | 0.0673 | 0.1392 | 0.2738 | 0.0038 | 1.11 |
| 88 | 29.85 | 0.1295 | 0.1902 | 0.3268 | 0.0115 | 0.789 |
| 89 | 30.11 | 0.0982 | 0.1762 | 0.3298 | 0.0013 | 0.897 |
| 90 | 30.49 | 0.1217 | 0.1781 | 0.3029 | 0.0063 | 0.863 |
| 91 | 30.51 | 0.0812 | 0.1218 | 0.2114 | 0.0054 | 1.25 |
| 92 | 30.69 | 0.0867 | 0.1292 | 0.2236 | 0.0158 | 1.10 |
| 93 | 30.98 | 0.0822 | 0.1194 | 0.2029 | 0.0069 | 1.26 |
| 94 | 31.41 | 0.0421 | 0.0721 | 0.1304 | 0.0079 | 1.99 |
| 95 | 31.77 | 0.0592 | 0.0891 | 0.1526 | 0.0060 | 1.67 |
| 96 | 31.86 | 0.1756 | 0.2667 | 0.4563 | 0.0324 | 0.532 |
| 97 | 31.89 | 0.0820 | 0.1154 | 0.1916 | 0.0034 | 1.34 |
| 98 | 32.46 | 0.1729 | 0.2433 | 0.4023 | 0.0024 | 0.648 |
| 99 | 32.97 | 0.0638 | 0.0923 | 0.1547 | 0.0024 | 1.68 |
| 100 | 33.24 | 0.1194 | 0.1595 | 0.2575 | 0.0153 | 0.910 |
| 101 | 33.42 | 0.1349 | 0.1743 | 0.2761 | 0.0059 | 0.883 |
| 102 | 33.82 | 0.1310 | 0.1853 | 0.3055 | 0.0015 | 0.852 |
| 103 | 34.32 | 0.2237 | 0.3017 | 0.4906 | 0.0081 | 0.514 |
| 104 | 34.54 | 0.1012 | 0.1444 | 0.2364 | 0.0046 | 1.07 |
| 105 | 36.30 | 0.1599 | 0.2306 | 0.3779 | 0.0077 | 0.668 |
| 106 | 36.68 | 0.1345 | 0.1912 | 0.3102 | 0.0015 | 0.826 |
| 107 | 38.38 | 0.0603 | 0.1039 | 0.1799 | 0.0173 | 1.31 |
| 108 | 38.65 | 0.0530 | 0.0882 | 0.1508 | 0.0075 | 1.66 |

Over the whole mesh at 300 K, with the branches numbered by frequency and the means weighted by heat capacity:

| Branch | Mean THz | Heat capacity (kJ/(m³ K)) | Mean speed (km/s) | Mean width (THz) | Particle conductivity (mW/(m K)) |
| --- | --- | --- | --- | --- | --- |
| 1 | 1.99 | 31.1 | 2.488 | 0.0200 | 1211.7 |
| 2 | 2.31 | 31.0 | 2.324 | 0.0313 | 875.7 |
| 3 | 2.72 | 30.9 | 1.806 | 0.0389 | 638.8 |
| 4 | 2.93 | 31.1 | 1.315 | 0.0413 | 128.4 |
| 5 | 3.21 | 31.0 | 1.295 | 0.0448 | 137.0 |
| 6 | 3.40 | 30.9 | 1.161 | 0.0449 | 79.6 |
| 7 | 3.58 | 30.8 | 1.499 | 0.0434 | 145.1 |
| 8 | 3.79 | 30.7 | 1.191 | 0.0478 | 82.0 |
| 9 | 3.99 | 30.6 | 1.506 | 0.0488 | 113.4 |
| 10 | 4.23 | 30.5 | 0.895 | 0.0498 | 32.3 |
| 11 | 4.43 | 30.4 | 0.846 | 0.0630 | 30.1 |
| 12 | 4.59 | 30.3 | 1.125 | 0.0654 | 46.7 |
| 13 | 4.82 | 30.1 | 1.081 | 0.0608 | 40.7 |
| 14 | 5.00 | 30.0 | 0.843 | 0.0613 | 21.9 |
| 15 | 5.12 | 30.0 | 0.833 | 0.0656 | 21.5 |
| 16 | 5.23 | 29.9 | 0.855 | 0.0696 | 22.2 |
| 17 | 5.41 | 29.8 | 0.805 | 0.0728 | 18.6 |
| 18 | 5.57 | 29.7 | 0.968 | 0.0694 | 28.3 |
| 19 | 5.75 | 29.5 | 1.000 | 0.0807 | 25.7 |
| 20 | 5.89 | 29.4 | 0.788 | 0.0849 | 17.3 |
| 21 | 6.05 | 29.3 | 0.884 | 0.0943 | 18.6 |
| 22 | 6.19 | 29.2 | 0.752 | 0.0979 | 13.7 |
| 23 | 6.34 | 29.1 | 0.700 | 0.0972 | 10.3 |
| 24 | 6.50 | 29.0 | 0.934 | 0.0962 | 18.1 |
| 25 | 6.66 | 28.8 | 0.735 | 0.1043 | 11.7 |
| 26 | 6.77 | 28.7 | 0.778 | 0.1087 | 11.8 |
| 27 | 6.91 | 28.6 | 0.780 | 0.1198 | 10.7 |
| 28 | 7.03 | 28.5 | 0.901 | 0.1133 | 12.9 |
| 29 | 7.20 | 28.4 | 0.775 | 0.1219 | 10.3 |
| 30 | 7.34 | 28.3 | 0.629 | 0.1171 | 7.2 |
| 31 | 7.50 | 28.1 | 0.738 | 0.1317 | 8.4 |
| 32 | 7.66 | 28.0 | 0.715 | 0.1347 | 7.0 |
| 33 | 7.85 | 27.8 | 0.700 | 0.1533 | 6.4 |
| 34 | 8.01 | 27.7 | 0.854 | 0.1699 | 8.3 |
| 35 | 8.17 | 27.5 | 0.621 | 0.1642 | 4.8 |
| 36 | 8.31 | 27.4 | 0.613 | 0.1742 | 4.0 |
| 37 | 8.50 | 27.2 | 0.770 | 0.1742 | 6.6 |
| 38 | 8.66 | 27.1 | 0.826 | 0.1773 | 7.2 |
| 39 | 8.86 | 26.9 | 0.839 | 0.1621 | 8.0 |
| 40 | 9.18 | 26.5 | 0.695 | 0.2185 | 4.1 |
| 41 | 9.38 | 26.3 | 0.627 | 0.2240 | 3.1 |
| 42 | 9.55 | 26.2 | 0.926 | 0.2285 | 7.0 |
| 43 | 9.82 | 25.9 | 1.128 | 0.2418 | 12.9 |
| 44 | 10.06 | 25.6 | 1.314 | 0.2566 | 10.9 |
| 45 | 10.51 | 25.2 | 2.002 | 0.2527 | 25.2 |
| 46 | 10.75 | 24.9 | 1.941 | 0.2364 | 26.3 |
| 47 | 11.39 | 24.2 | 0.800 | 0.2504 | 4.1 |
| 48 | 11.52 | 24.0 | 0.946 | 0.2414 | 6.0 |
| 49 | 11.66 | 23.9 | 1.140 | 0.2539 | 7.7 |
| 50 | 11.80 | 23.7 | 0.900 | 0.2613 | 4.9 |
| 51 | 11.97 | 23.5 | 0.717 | 0.2637 | 3.4 |
| 52 | 12.11 | 23.4 | 0.904 | 0.3062 | 5.5 |
| 53 | 12.32 | 23.1 | 0.600 | 0.3207 | 1.9 |
| 54 | 12.46 | 23.0 | 0.624 | 0.3165 | 1.9 |
| 55 | 12.98 | 22.4 | 0.582 | 0.1971 | 2.7 |
| 56 | 13.16 | 22.2 | 0.557 | 0.2176 | 2.3 |
| 57 | 13.38 | 21.9 | 0.854 | 0.2167 | 5.0 |
| 58 | 13.61 | 21.7 | 0.585 | 0.1910 | 2.5 |
| 59 | 13.96 | 21.2 | 0.447 | 0.2361 | 1.1 |
| 60 | 14.10 | 21.1 | 0.563 | 0.2666 | 1.6 |
| 61 | 14.40 | 20.7 | 0.559 | 0.3274 | 1.5 |
| 62 | 14.55 | 20.5 | 0.755 | 0.3209 | 2.8 |
| 63 | 14.84 | 20.2 | 0.689 | 0.3161 | 2.3 |
| 64 | 14.96 | 20.1 | 0.563 | 0.3294 | 1.4 |
| 65 | 15.31 | 19.7 | 0.334 | 0.3454 | 0.4 |
| 66 | 15.50 | 19.4 | 0.423 | 0.3500 | 0.7 |
| 67 | 16.35 | 18.4 | 0.365 | 0.1912 | 0.9 |
| 68 | 16.57 | 18.2 | 0.285 | 0.1915 | 0.5 |
| 69 | 16.68 | 18.1 | 0.248 | 0.2258 | 0.4 |
| 70 | 16.77 | 18.0 | 0.389 | 0.2194 | 0.8 |
| 71 | 17.11 | 17.6 | 0.290 | 0.2531 | 0.5 |
| 72 | 17.25 | 17.4 | 0.390 | 0.2404 | 0.8 |
| 73 | 17.76 | 16.8 | 1.215 | 0.1924 | 10.5 |
| 74 | 17.87 | 16.7 | 1.287 | 0.1853 | 14.3 |
| 75 | 18.41 | 16.1 | 0.512 | 0.1786 | 1.7 |
| 76 | 18.54 | 15.9 | 0.341 | 0.1979 | 0.6 |
| 77 | 18.78 | 15.7 | 0.324 | 0.1581 | 0.7 |
| 78 | 18.97 | 15.5 | 0.373 | 0.1867 | 0.7 |
| 79 | 20.14 | 14.2 | 0.477 | 0.3135 | 0.7 |
| 80 | 20.27 | 14.1 | 0.533 | 0.3431 | 0.7 |
| 81 | 20.43 | 13.9 | 0.610 | 0.3720 | 1.0 |
| 82 | 20.61 | 13.7 | 0.589 | 0.4351 | 0.7 |
| 83 | 20.76 | 13.6 | 0.579 | 0.4320 | 0.7 |
| 84 | 20.99 | 13.3 | 0.535 | 0.4064 | 0.6 |
| 85 | 28.11 | 7.3 | 1.732 | 0.1960 | 7.4 |
| 86 | 28.64 | 6.9 | 1.498 | 0.1756 | 6.5 |
| 87 | 29.18 | 6.6 | 1.379 | 0.1518 | 5.4 |
| 88 | 29.82 | 6.2 | 0.850 | 0.1834 | 1.7 |
| 89 | 30.43 | 5.9 | 0.783 | 0.1695 | 1.4 |
| 90 | 30.68 | 5.7 | 0.620 | 0.1566 | 1.1 |
| 91 | 30.82 | 5.6 | 0.508 | 0.1416 | 1.0 |
| 92 | 30.96 | 5.6 | 0.676 | 0.1428 | 1.7 |
| 93 | 31.26 | 5.4 | 0.818 | 0.1229 | 2.0 |
| 94 | 31.55 | 5.3 | 1.077 | 0.1810 | 2.9 |
| 95 | 31.77 | 5.1 | 0.508 | 0.2378 | 0.6 |
| 96 | 31.91 | 5.1 | 0.558 | 0.2239 | 0.9 |
| 97 | 32.20 | 4.9 | 0.916 | 0.1864 | 1.6 |
| 98 | 32.58 | 4.7 | 1.008 | 0.1631 | 2.0 |
| 99 | 33.20 | 4.5 | 0.564 | 0.1721 | 0.6 |
| 100 | 33.30 | 4.4 | 0.471 | 0.1690 | 0.4 |
| 101 | 34.14 | 4.0 | 1.067 | 0.2221 | 1.8 |
| 102 | 34.47 | 3.9 | 1.170 | 0.2732 | 2.9 |
| 103 | 34.73 | 3.8 | 1.179 | 0.2808 | 1.4 |
| 104 | 35.00 | 3.7 | 1.537 | 0.2559 | 3.8 |
| 105 | 36.01 | 3.3 | 1.440 | 0.2980 | 1.5 |
| 106 | 36.26 | 3.2 | 1.838 | 0.2377 | 3.2 |
| 107 | 38.48 | 2.6 | 0.494 | 0.1372 | 0.3 |
| 108 | 39.04 | 2.4 | 1.885 | 0.1580 | 4.0 |

The heat capacity comes to 2.17 MJ/(m³ K), and the last column to 4.15 W/(m K). The mean mode moves at 0.90 km/s and has a width of 0.17 THz, against a mean spacing between branches of 40.31/108 = 0.37 THz. Weighted by the particle conductivity, the median speed is 3.35 km/s, the median lifetime 8.9 ps and the median mean free path 37 nm.

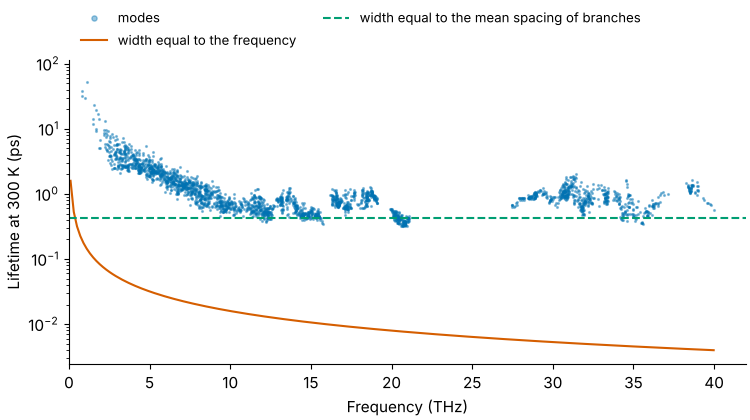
The lifetimes at 300 K of 2,500 modes of S3, picked at random from the mesh's distinct wave vectors. Modes below the dashed line overlap their neighbours, as do some above it where branches crowd. Below the solid line a mode would hardly oscillate, and none of those drawn lies there.

#### The conductivity

Conductivities are in W/(m K). x, y and z are the Cartesian axes in which the conventional cell's unit vectors are a = (1.000, 0.000, 0.000), b = (0.000, 1.000, 0.000), c = (−0.407, 0.000, 0.913).

| T (K) | xx | yy | zz | yz | xz | xy | Mean as particles | Mean between branches | Mean in total | Width ÷ frequency, capped at 100%, mean by heat capacity |
| --- | --- | --- | --- | --- | --- | --- | --- | --- | --- | --- |
| 50 | 71.113 | 49.811 | 116.516 | 0.000 | 3.633 | 0.000 | 79.134 | 0.012 | 79.147 | 0.1% |
| 100 | 17.634 | 10.922 | 27.881 | 0.000 | −0.431 | 0.000 | 18.708 | 0.104 | 18.812 | 0.4% |
| 150 | 9.623 | 5.713 | 14.743 | 0.000 | −0.342 | 0.000 | 9.817 | 0.210 | 10.026 | 0.7% |
| 200 | 6.787 | 3.959 | 10.132 | 0.000 | −0.235 | 0.000 | 6.663 | 0.297 | 6.959 | 1.0% |
| 300 | 4.555 | 2.624 | 6.529 | 0.000 | −0.126 | 0.000 | 4.146 | 0.424 | 4.569 | 1.6% |
| 400 | 3.628 | 2.086 | 5.033 | 0.000 | −0.073 | 0.000 | 3.070 | 0.513 | 3.582 | 2.1% |
| 500 | 3.114 | 1.799 | 4.206 | 0.000 | −0.045 | 0.000 | 2.461 | 0.578 | 3.039 | 2.6% |
| 600 | 2.780 | 1.622 | 3.673 | 0.000 | −0.027 | 0.000 | 2.063 | 0.629 | 2.691 | 3.1% |
| 750 | 2.448 | 1.456 | 3.147 | 0.000 | −0.013 | 0.000 | 1.664 | 0.687 | 2.350 | 3.8% |
| 900 | 2.226 | 1.353 | 2.799 | 0.000 | −0.004 | 0.000 | 1.395 | 0.731 | 2.126 | 4.5% |

At 300 K the principal values are 2.62, 4.55 and 6.54, and the terms between branches give 9% of the mean. From 300 to 600 K the mean goes as T to the power −0.76, where particles with a classical heat capacity would give −1. The value at 50 K hangs on few modes, and is the least sure.

With the heat capacity C, the mean conductivity gives the diffusivity κ/C, which sets how fast a change of temperature spreads, and the effusivity √(κC), which sets how much heat a surface takes up.

| T (K) | κ (W/(m K)) | C (MJ/(m³ K)) | Diffusivity (mm²/s) | Effusivity (W √s/(m² K)) |
| --- | --- | --- | --- | --- |
| 100 | 18.8 | 0.785 | 24.0 | 3840 |
| 300 | 4.57 | 2.17 | 2.11 | 3150 |
| 600 | 2.69 | 2.92 | 0.923 | 2800 |

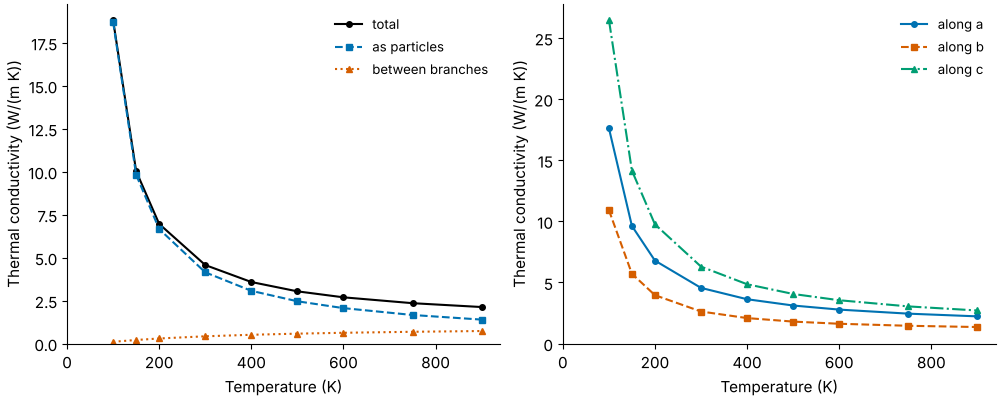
The lattice's thermal conductivity of S3, from the first run (on a mesh, with Lorentzian lines), as the mean over directions with its two parts (left), and in total along the conventional cell's axes (right).

#### Which phonons carry it

| Frequency (THz) | Particle conductivity at 300 K (mW/(m K)) |
| --- | --- |
| 0.00 to 2.01 | 1799.4 |
| 2.01 to 4.01 | 1567.6 |
| 4.01 to 6.02 | 355.9 |
| 6.02 to 8.02 | 147.0 |
| 8.02 to 10.03 | 66.3 |
| 10.03 to 12.04 | 83.8 |
| 12.04 to 14.04 | 22.1 |
| 14.04 to 16.05 | 10.5 |
| 16.05 to 18.06 | 17.4 |
| 18.06 to 20.06 | 15.2 |
| 20.06 to 22.07 | 4.2 |
| 22.07 to 24.07 | 0.0 |
| 24.07 to 26.08 | 0.0 |
| 26.08 to 28.09 | 4.2 |
| 28.09 to 30.09 | 16.8 |
| 30.09 to 32.10 | 12.0 |
| 32.10 to 34.10 | 7.4 |
| 34.10 to 36.11 | 8.1 |
| 36.11 to 38.12 | 3.3 |
| 38.12 to 40.12 | 4.3 |

| Mean free path up to (nm) | Share of the particle conductivity |
| --- | --- |
| 0.48 | 0.7% |
| 0.96 | 3.0% |
| 1.9 | 8.1% |
| 3.9 | 15.6% |
| 7.7 | 23.7% |
| 15 | 32.1% |
| 31 | 44.2% |
| 62 | 69.3% |
| 124 | 80.8% |

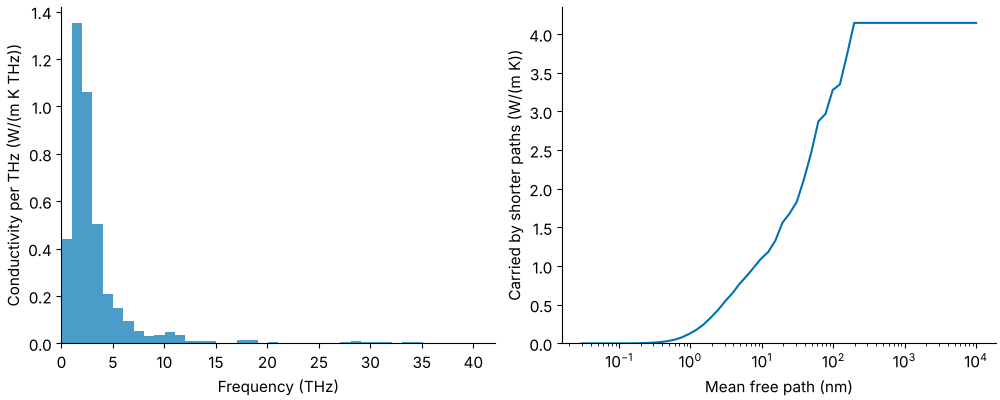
Which phonons of S3 carry the particle part of the conductivity at 300 K, by frequency (left) and accumulated over mean free path (right). Half of it comes from under 2.2 THz, and half from paths shorter than 37 nm.

Walls a distance L apart add a rate of about v/L to each mode. This is the mean conductivity with them, taking the terms between branches as unchanged, beside that of an isotopically pure crystal.

| T (K) | Large crystal | L = 10 nm | L = 30 nm | L = 100 nm | L = 1,000 nm | No isotopes |
| --- | --- | --- | --- | --- | --- | --- |
| 100 | 18.8 | 1.82 | 3.66 | 6.89 | 14.7 | 19.0 |
| 300 | 4.57 | 1.81 | 2.54 | 3.39 | 4.36 | 4.59 |
| 600 | 2.69 | 1.63 | 2.00 | 2.35 | 2.64 | 2.70 |

#### Convergence

At 300 K, as means over directions in W/(m K):

| Run | Wave vectors | Range of the constants (Å) | As particles | Between branches | Total |
| --- | --- | --- | --- | --- | --- |
| Main | 112 | 5.29 | 4.146 | 0.424 | 4.569 |
| Coarser mesh | 60 | 5.29 | 3.662 | 0.435 | 4.096 |
| Coarser mesh and shorter range | 60 | 4.33 | 3.692 | 0.435 | 4.127 |

The runs' differences give an error bar on the mean at 300 K. Where the finer mesh gives more, what a mesh misses is taken to go as its spacing.

| Source | Arithmetic | Change (W/(m K)) |
| --- | --- | --- |
| Mesh, carried on to an endless one | (4.569 − 4.096)/(∛(112/60) − 1) | 2.045 |
| Range of the constants | 4.127 − 4.096 | 0.031 |

The root of the sum of their squares is 2.045 W/(m K).

A finite mesh misses the longest sound waves, and relaxation times treat collisions that keep the crystal momentum as if they resisted the flow. Both tend to make the value too low, and leaving out four-phonon scattering and defects makes it too high.

### The polymorph's values

At 300 K the mean is 4.6 ± 2.0 W/(m K). That bar is the mean's alone, and covers the mesh and the range of the third-order constants, but those constants weren't tested against DFT for S3. It doesn't cover the harmonic supercell's size, four-phonon scattering, the shift of frequencies with temperature or defects, which may matter more.

At 300 K S3 conducts 4.56, 2.62 and 6.30 W/(m K) along its conventional axes a, b and c. Half of its particle part comes from mean free paths under 37 nm, and grains of 30 nm would bring the mean down to 2.54 W/(m K).

A screw axis or glide plane pairs bands on the zone's faces. Where the mesh has points there, their heat can be counted as coherence, so that share may be too high and the particle part too low. The total is hardly affected, but the figures for grains and free paths rest on the particle part. In S3 a coarser mesh changes the value at 300 K by −10%, so it isn't converged to better than that. With the force constants interpolated between the supercell's own wave vectors, S3 has imaginary modes down to 0.18i THz, which are left out of any sum that meets them. At q = (0, 1/4, 0) in the conventional cell's reciprocal axes, interpolation gives 0.18i THz, and a supercell that holds that wave vector gives 0.38 THz. So that mode is an artefact of the interpolation. For Mg in S3 42% of the rms force isn't harmonic at 600 K, so that element's motion is rough from there. No separate long-range electric term is added to the phonons, so the splitting of longitudinal from transverse optical modes is missing at Γ and rough near it. The values are for a perfect crystal, and assume that the phase survives at each temperature.



Further known sources of error: the mesh of k-points or wave vectors.

## Powder patterns and thermal motion of polymorph S3

DFT here is VASP in r²SCAN+rVV10.

The phonons here are calculated in the learned interatomic potential that was used for the structure search.

A powder pattern is how a laboratory would recognise the phase. The lines' places follow from the cell by Bragg's law, λ = 2d sin θ, and their strengths from the structure factor F = Σ f·exp(−2π² g·U·g)·exp(2πi g·r), summed over the atoms. Here g is the reciprocal vector of length 1/d, r an atom's place, U its tensor of mean square displacements, and f its scattering strength. For X-rays f starts at the atomic number and falls with sin θ/λ, and for neutrons it's a fixed length, which doesn't grow with the atomic number. Both come from standard tables for neutral, natural atoms. The wavelength is set to λ = 1.5406 Å (copper Kα₁) throughout.

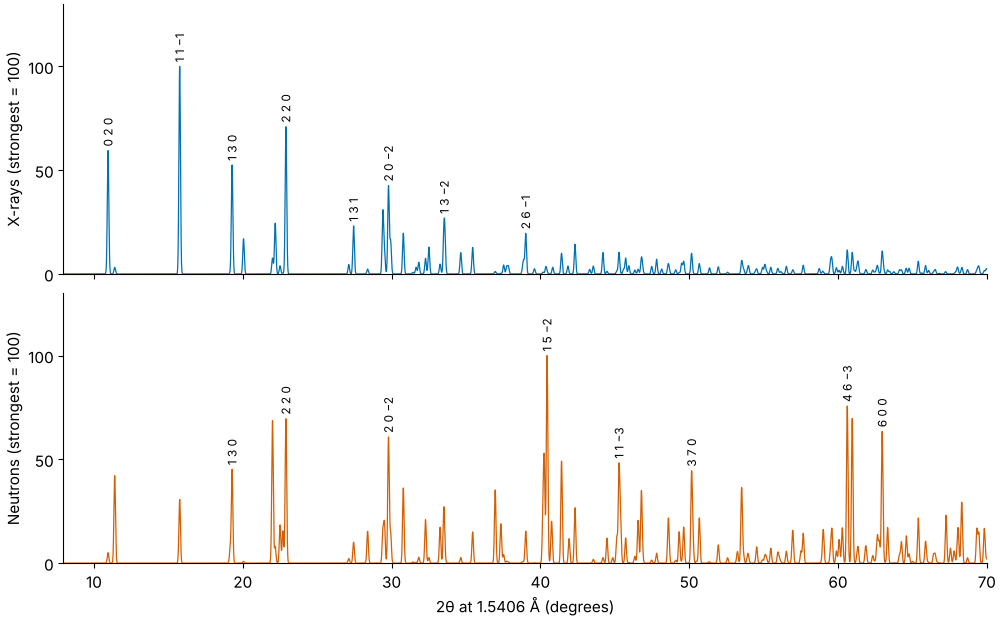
The calculated powder pattern of S3, for X-rays (top) and neutrons (bottom). Lines are given a full width of 0.12°, and some strong peaks are labelled, in the conventional cell of S3, by the reflection that adds the most at their top.

### Polymorph S3

DFT's static cell, in C2/c, has a = 9.659, b = 16.101 and c = 6.162 Å, with α = 90.0°, β = 114.0° and γ = 90.0°. The thermal strain comes from the learned potential's phonons in twelve strained cells. To first order it is the elastic compliance times Σ E·γ/V, where E is a mode's energy with its zero-point part, γ its Grüneisen tensor and V the volume. At 300 K that gives 0.27%, 0.30% and 0.34% along a, b and c. The cell then has a = 9.684, b = 16.149 and c = 6.183 Å, with α = 90.0°, β = 114.0° and γ = 90.0°, which is 0.9% larger in volume. The fractional coordinates are left as DFT's.

#### Thermal motion

An atom of mass m has U = Σ E·e·e*/(m·ω²), averaged over the mesh's wave vectors and summed over the branches, where E is a mode's energy with its zero-point part and e the atom's part of its eigenvector. These come from the learned potential's harmonic phonons, on a mesh of 10×8×6. A finite mesh misses a little of the longest waves' motion. At 300 K the distinct sites have the following, in Å², with B = 8π²U for the mean.

| Element and Wyckoff letter | x | y | z | Least U | Middle | Greatest | Mean U | B |
| --- | --- | --- | --- | --- | --- | --- | --- | --- |
| O f | 0.3567 | 0.1073 | 0.6410 | 0.0053 | 0.0118 | 0.0193 | 0.0122 | 0.96 |
| O f | 0.0789 | 0.1084 | 0.1234 | 0.0044 | 0.0069 | 0.0095 | 0.0069 | 0.55 |
| O f | 0.9879 | 0.2788 | 0.4318 | 0.0034 | 0.0078 | 0.0160 | 0.0091 | 0.72 |
| O f | 0.1520 | 0.3746 | 0.8266 | 0.0042 | 0.0064 | 0.0121 | 0.0075 | 0.60 |
| O f | 0.3503 | 0.3067 | 0.1745 | 0.0042 | 0.0061 | 0.0106 | 0.0070 | 0.55 |
| O f | 0.3357 | 0.4605 | 0.1634 | 0.0048 | 0.0074 | 0.0090 | 0.0071 | 0.56 |
| Mg f | 0.1490 | 0.0743 | 0.4830 | 0.0059 | 0.0071 | 0.0085 | 0.0072 | 0.57 |
| P e | 0.0000 | 0.3442 | 0.2500 | 0.0034 | 0.0047 | 0.0062 | 0.0048 | 0.38 |
| P f | 0.3179 | 0.3840 | 0.0086 | 0.0039 | 0.0040 | 0.0046 | 0.0042 | 0.33 |
| Sb e | 0.5000 | 0.2146 | 0.2500 | 0.0027 | 0.0040 | 0.0040 | 0.0036 | 0.28 |

| T (K) | Mean U of O | Mean U of Mg | Mean U of P | Mean U of Sb |
| --- | --- | --- | --- | --- |
| 0 | 0.0033 | 0.0028 | 0.0015 | 0.0008 |
| 100 | 0.0041 | 0.0035 | 0.0021 | 0.0014 |
| 200 | 0.0061 | 0.0052 | 0.0032 | 0.0025 |
| 300 | 0.0083 | 0.0072 | 0.0044 | 0.0036 |
| 400 | 0.0106 | 0.0093 | 0.0056 | 0.0047 |
| 600 | 0.0155 | 0.0136 | 0.0082 | 0.0070 |
| 900 | 0.0229 | 0.0201 | 0.0121 | 0.0104 |

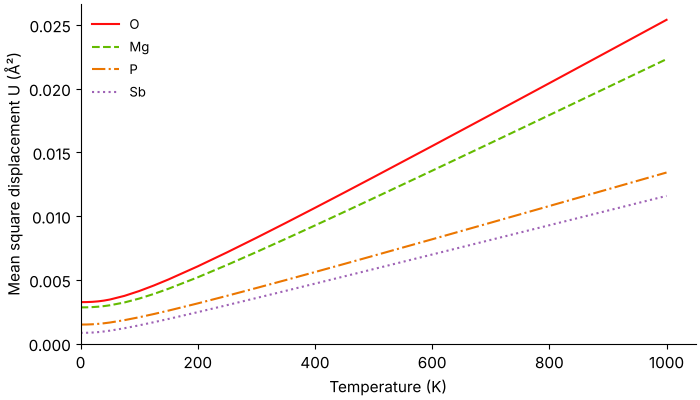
The harmonic mean square displacement along one direction in S3, averaged over directions and over each element's atoms. What remains at 0 K is zero-point motion.

#### The strongest X-ray line, worked through

For 1 1 −1, d = 5.6184 Å, so 2θ = 15.76° and sin θ/λ = 0.0890 per Å. Each element's sum is over its atoms in the calculated cell of 36, and holds their phases and thermal factors.

| Element | f (electrons) | Sum, real part | Imaginary part |
| --- | --- | --- | --- |
| O | 7.39 | 2.238 | 0.000 |
| Mg | 10.72 | −1.548 | 0.000 |
| P | 13.46 | 0.818 | 0.000 |
| Sb | 47.92 | 1.947 | 0.000 |

Adding f times each sum gives |F| = 104.2 electrons. The line's strength is |F|² times the number of equivalent reflections, 4, times the Lorentz and polarisation factor (1 + cos²2θ)/(sin²θ·cos θ) = 103.4. Neutrons have the same form without the factor 1 + cos²2θ.

#### Lines

From 2θ = 3.1° to 70°, 162 distinct reflections reach 1% of the strongest for X-rays or for neutrons. These are the 150 strongest. Reflections that overlap are listed apart.

| h k l | d (Å) | 2θ (°) | Equivalents | X-ray F (electrons) | X-ray strength (strongest = 100) | Neutron F (fm) | Neutron strength (strongest = 100) |
| --- | --- | --- | --- | --- | --- | --- | --- |
| 0 2 0 | 8.0747 | 10.95 | 2 | 78.5 | 59.5 | 7.9 | 5.1 |
| 1 1 0 | 7.7606 | 11.39 | 4 | 13.3 | 3.2 | 16.8 | 42.2 |
| 1 1 −1 | 5.6184 | 15.76 | 4 | 104.2 | 100.0 | 19.7 | 30.7 |
| 0 2 1 | 4.6294 | 19.16 | 4 | 8.1 | 0.4 | 11.3 | 6.9 |
| 1 3 0 | 4.5991 | 19.28 | 4 | 92.9 | 52.5 | 29.1 | 45.0 |
| 2 0 0 | 4.4247 | 20.05 | 2 | 77.8 | 17.0 | 5.9 | 0.9 |
| 0 4 0 | 4.0373 | 22.00 | 2 | 57.3 | 7.6 | 57.8 | 68.8 |
| 1 3 −1 | 4.0047 | 22.18 | 4 | 73.3 | 24.5 | 14.0 | 8.0 |
| 1 1 1 | 3.9474 | 22.51 | 4 | 29.8 | 3.9 | 21.6 | 18.4 |
| 2 2 −1 | 3.9150 | 22.69 | 4 | 9.0 | 0.4 | 20.0 | 15.5 |
| 2 2 0 | 3.8803 | 22.90 | 4 | 129.1 | 70.9 | 42.8 | 69.6 |
| 0 4 1 | 3.2849 | 27.12 | 4 | 39.0 | 4.5 | 9.0 | 2.2 |
| 1 3 1 | 3.2470 | 27.45 | 4 | 89.3 | 23.2 | 19.4 | 10.1 |
| 3 1 −1 | 3.1413 | 28.39 | 4 | 29.5 | 2.3 | 24.7 | 15.4 |
| 1 5 0 | 3.0341 | 29.41 | 4 | 109.0 | 29.8 | 25.2 | 15.0 |
| 1 1 −2 | 3.0233 | 29.52 | 4 | 63.1 | 9.9 | 28.2 | 18.6 |
| 2 4 −1 | 2.9981 | 29.78 | 4 | 25.7 | 1.6 | 14.2 | 4.7 |
| 2 0 −2 | 2.9964 | 29.79 | 2 | 182.7 | 40.7 | 69.8 | 56.2 |
| 2 4 0 | 2.9824 | 29.94 | 4 | 80.5 | 15.7 | 25.2 | 14.4 |
| 3 1 0 | 2.9018 | 30.79 | 4 | 92.8 | 19.6 | 40.9 | 36.3 |
| 0 0 2 | 2.8251 | 31.65 | 2 | 54.9 | 3.2 | 6.3 | 0.4 |
| 2 2 −2 | 2.8092 | 31.83 | 4 | 51.6 | 5.6 | 11.8 | 2.8 |
| 2 2 1 | 2.7710 | 32.28 | 4 | 60.7 | 7.6 | 32.5 | 21.0 |
| 3 3 −1 | 2.7523 | 32.51 | 4 | 79.8 | 12.9 | 11.8 | 2.7 |
| 0 6 0 | 2.6916 | 33.26 | 2 | 70.3 | 4.8 | 43.0 | 17.3 |
| 1 3 −2 | 2.6719 | 33.51 | 4 | 95.4 | 17.3 | 37.3 | 25.6 |
| 0 2 2 | 2.6666 | 33.58 | 4 | 93.4 | 16.5 | 14.2 | 3.7 |
| 3 3 0 | 2.5869 | 34.65 | 4 | 76.3 | 10.3 | 12.5 | 2.7 |
| 1 5 1 | 2.5302 | 35.45 | 4 | 87.3 | 12.8 | 30.1 | 15.1 |
| 0 6 1 | 2.4299 | 36.96 | 4 | 28.0 | 1.2 | 47.8 | 35.3 |
| 2 4 −2 | 2.4061 | 37.34 | 4 | 14.1 | 0.3 | 35.4 | 19.0 |
| 1 1 2 | 2.3946 | 37.53 | 4 | 54.1 | 4.3 | 16.6 | 4.1 |
| 2 4 1 | 2.3820 | 37.74 | 4 | 48.8 | 3.5 | 7.7 | 0.9 |
| 3 3 −2 | 2.3753 | 37.85 | 4 | 50.1 | 3.6 | 6.1 | 0.5 |
| 4 2 −1 | 2.3188 | 38.80 | 4 | 39.1 | 2.1 | 6.3 | 0.6 |
| 0 4 2 | 2.3147 | 38.88 | 4 | 64.7 | 5.7 | 5.1 | 0.4 |
| 2 6 −1 | 2.3067 | 39.02 | 4 | 119.7 | 19.4 | 33.2 | 15.4 |
| 3 5 −1 | 2.2741 | 39.60 | 4 | 43.8 | 2.5 | 2.7 | 0.1 |
| 3 1 1 | 2.2426 | 40.18 | 4 | 25.4 | 0.8 | 42.6 | 24.1 |
| 4 0 −2 | 2.2382 | 40.26 | 2 | 14.1 | 0.1 | 82.6 | 45.1 |
| 1 7 0 | 2.2324 | 40.37 | 4 | 51.7 | 3.4 | 3.2 | 0.1 |
| 1 5 −2 | 2.2281 | 40.45 | 4 | 25.0 | 0.8 | 87.3 | 100.0 |
| 4 0 0 | 2.2123 | 40.75 | 2 | 13.9 | 0.1 | 55.7 | 20.1 |
| 1 3 2 | 2.2082 | 40.83 | 4 | 50.8 | 3.2 | 6.2 | 0.5 |
| 3 5 0 | 2.1781 | 41.42 | 4 | 91.6 | 10.0 | 62.6 | 49.2 |
| 4 2 −2 | 2.1569 | 41.85 | 4 | 57.0 | 3.8 | 2.2 | 0.1 |
| 1 7 −1 | 2.1530 | 41.93 | 4 | 5.0 | 0.0 | 31.0 | 11.8 |
| 4 2 0 | 2.1337 | 42.33 | 4 | 112.5 | 14.3 | 47.0 | 26.7 |
| 3 3 1 | 2.0874 | 43.31 | 4 | 45.4 | 2.2 | 0.9 | 0.0 |
| 4 4 −1 | 2.0762 | 43.56 | 4 | 59.7 | 3.8 | 12.6 | 1.8 |
| 3 5 −2 | 2.0473 | 44.20 | 4 | 100.1 | 10.3 | 15.5 | 2.7 |
| 2 0 2 | 2.0355 | 44.47 | 2 | 49.9 | 1.3 | 46.6 | 12.0 |
| 0 8 0 | 2.0187 | 44.86 | 2 | 11.0 | 0.1 | 21.8 | 2.6 |
| 1 7 1 | 2.0071 | 45.14 | 4 | 37.0 | 1.3 | 33.9 | 12.4 |
| 1 1 −3 | 2.0009 | 45.28 | 4 | 102.8 | 10.3 | 64.6 | 44.8 |
| 2 2 −3 | 1.9966 | 45.39 | 4 | 13.1 | 0.2 | 43.3 | 20.0 |
| 2 6 1 | 1.9884 | 45.59 | 4 | 48.2 | 2.2 | 0.2 | 0.0 |
| 3 1 −3 | 1.9825 | 45.73 | 4 | 89.6 | 7.6 | 33.9 | 12.2 |
| 2 2 2 | 1.9737 | 45.94 | 4 | 64.9 | 4.0 | 4.8 | 0.2 |
| 4 4 −2 | 1.9575 | 46.35 | 4 | 45.2 | 1.9 | 17.9 | 3.3 |
| 0 6 2 | 1.9487 | 46.57 | 4 | 49.7 | 2.3 | 44.9 | 20.6 |
| 4 4 0 | 1.9402 | 46.79 | 4 | 86.1 | 6.7 | 57.1 | 33.2 |
| 1 5 2 | 1.9374 | 46.86 | 4 | 61.1 | 3.4 | 21.0 | 4.5 |
| 5 1 −1 | 1.9134 | 47.48 | 4 | 64.5 | 3.6 | 12.2 | 1.5 |
| 0 8 1 | 1.9010 | 47.81 | 4 | 90.9 | 7.1 | 22.2 | 4.8 |
| 1 3 −3 | 1.8883 | 48.15 | 4 | 52.9 | 2.4 | 2.9 | 0.1 |
| 3 3 −3 | 1.8728 | 48.57 | 4 | 60.1 | 3.0 | 18.8 | 3.4 |
| 3 7 −1 | 1.8719 | 48.60 | 4 | 31.3 | 0.8 | 40.6 | 15.7 |
| 5 1 −2 | 1.8703 | 48.64 | 4 | 52.0 | 2.2 | 21.6 | 4.4 |
| 3 5 1 | 1.8542 | 49.09 | 4 | 49.6 | 2.0 | 12.3 | 1.4 |
| 1 7 −2 | 1.8460 | 49.33 | 4 | 27.8 | 0.6 | 40.4 | 15.2 |
| 2 8 −1 | 1.8402 | 49.49 | 4 | 79.3 | 5.0 | 8.0 | 0.6 |
| 2 4 −3 | 1.8354 | 49.63 | 4 | 84.4 | 5.6 | 43.3 | 17.2 |
| 3 7 0 | 1.8173 | 50.16 | 4 | 112.7 | 9.8 | 67.3 | 40.9 |
| 5 3 −1 | 1.8142 | 50.25 | 4 | 19.0 | 0.3 | 35.0 | 11.0 |
| 4 6 −1 | 1.7999 | 50.68 | 4 | 81.4 | 5.0 | 49.6 | 21.8 |
| 5 3 −2 | 1.7773 | 51.37 | 4 | 63.5 | 2.9 | 7.1 | 0.4 |
| 1 9 0 | 1.7586 | 51.96 | 4 | 69.1 | 3.4 | 32.1 | 8.8 |
| 3 7 −2 | 1.7392 | 52.58 | 4 | 34.5 | 0.8 | 17.6 | 2.6 |
| 1 9 −1 | 1.7190 | 53.25 | 4 | 2.5 | 0.0 | 25.7 | 5.4 |
| 3 1 2 | 1.7111 | 53.51 | 4 | 39.7 | 1.1 | 46.9 | 17.9 |
| 1 5 −3 | 1.7105 | 53.53 | 4 | 89.2 | 5.3 | 46.4 | 17.4 |
| 4 6 0 | 1.7091 | 53.58 | 4 | 20.9 | 0.3 | 20.4 | 3.4 |
| 0 4 3 | 1.7068 | 53.66 | 4 | 59.2 | 2.3 | 19.5 | 3.1 |
| 3 5 −3 | 1.6989 | 53.93 | 4 | 48.4 | 1.5 | 21.4 | 3.7 |
| 1 1 3 | 1.6970 | 53.99 | 4 | 71.2 | 3.3 | 15.9 | 2.0 |
| 5 3 0 | 1.6813 | 54.54 | 4 | 60.4 | 2.3 | 31.5 | 7.8 |
| 1 7 2 | 1.6703 | 54.93 | 4 | 70.2 | 3.1 | 14.3 | 1.6 |
| 2 8 1 | 1.6660 | 55.08 | 4 | 83.1 | 4.3 | 20.5 | 3.3 |
| 5 1 −3 | 1.6638 | 55.16 | 4 | 39.1 | 1.0 | 16.8 | 2.2 |
| 5 5 −1 | 1.6548 | 55.48 | 4 | 72.5 | 3.2 | 30.6 | 7.2 |
| 1 9 1 | 1.6419 | 55.96 | 4 | 62.2 | 2.3 | 25.2 | 4.8 |
| 3 3 2 | 1.6391 | 56.06 | 4 | 26.5 | 0.4 | 17.1 | 2.2 |
| 5 5 −2 | 1.6267 | 56.53 | 4 | 53.3 | 1.7 | 20.2 | 3.0 |
| 1 3 3 | 1.6266 | 56.53 | 4 | 57.9 | 2.0 | 19.1 | 2.7 |
| 3 7 1 | 1.6161 | 56.93 | 4 | 33.0 | 0.6 | 32.3 | 7.7 |
| 0 10 0 | 1.6149 | 56.98 | 2 | 72.9 | 1.5 | 51.5 | 9.8 |
| 6 0 −2 | 1.6012 | 57.51 | 2 | 15.4 | 0.1 | 40.0 | 5.8 |
| 5 3 −3 | 1.5973 | 57.66 | 4 | 86.4 | 4.2 | 44.6 | 14.3 |
| 6 2 −2 | 1.5707 | 58.74 | 4 | 69.7 | 2.6 | 4.5 | 0.1 |
| 3 9 −1 | 1.5654 | 58.95 | 4 | 44.2 | 1.0 | 22.2 | 3.4 |
| 6 2 −1 | 1.5639 | 59.02 | 4 | 30.6 | 0.5 | 45.6 | 14.5 |
| 0 10 1 | 1.5528 | 59.48 | 4 | 59.4 | 1.8 | 17.0 | 2.0 |
| 5 5 0 | 1.5521 | 59.51 | 4 | 85.2 | 3.8 | 24.8 | 4.2 |
| 4 8 −1 | 1.5504 | 59.58 | 4 | 76.3 | 3.0 | 8.2 | 0.5 |
| 1 9 −2 | 1.5502 | 59.59 | 4 | 79.9 | 3.3 | 46.6 | 14.9 |
| 0 6 3 | 1.5431 | 59.89 | 4 | 76.6 | 3.0 | 29.3 | 5.8 |
| 2 0 −4 | 1.5389 | 60.07 | 2 | 82.6 | 1.7 | 57.9 | 11.4 |
| 3 1 −4 | 1.5340 | 60.29 | 4 | 74.3 | 2.8 | 47.9 | 15.5 |
| 3 9 0 | 1.5330 | 60.33 | 4 | 45.6 | 1.1 | 17.9 | 2.2 |
| 4 6 −3 | 1.5263 | 60.62 | 4 | 151.7 | 11.6 | 106.5 | 75.8 |
| 2 10 −1 | 1.5191 | 60.94 | 4 | 9.3 | 0.0 | 26.1 | 4.5 |
| 3 5 2 | 1.5187 | 60.96 | 4 | 142.7 | 10.1 | 98.7 | 64.7 |
| 2 2 −4 | 1.5117 | 61.27 | 4 | 77.4 | 2.9 | 20.5 | 2.8 |
| 3 7 −3 | 1.5102 | 61.34 | 4 | 24.1 | 0.3 | 16.5 | 1.8 |
| 4 6 1 | 1.5098 | 61.35 | 4 | 99.1 | 4.8 | 28.6 | 5.4 |
| 4 8 −2 | 1.4990 | 61.84 | 4 | 37.3 | 0.7 | 28.7 | 5.3 |
| 2 2 3 | 1.4977 | 61.91 | 4 | 26.1 | 0.3 | 23.3 | 3.5 |
| 6 4 −2 | 1.4885 | 62.33 | 4 | 62.8 | 1.9 | 23.8 | 3.6 |
| 6 4 −1 | 1.4827 | 62.60 | 4 | 64.8 | 2.0 | 26.9 | 4.6 |
| 3 3 −4 | 1.4815 | 62.66 | 4 | 78.6 | 2.9 | 40.9 | 10.6 |
| 5 7 −1 | 1.4789 | 62.78 | 4 | 24.0 | 0.3 | 40.1 | 10.2 |
| 4 0 2 | 1.4751 | 62.96 | 2 | 130.9 | 4.0 | 73.5 | 17.1 |
| 6 0 0 | 1.4749 | 62.97 | 2 | 169.4 | 6.6 | 120.8 | 46.1 |
| 4 2 −4 | 1.4730 | 63.06 | 4 | 72.7 | 2.4 | 19.9 | 2.5 |
| 6 2 −3 | 1.4673 | 63.33 | 4 | 65.1 | 1.9 | 52.4 | 17.2 |
| 4 2 2 | 1.4511 | 64.13 | 4 | 35.5 | 0.6 | 20.0 | 2.5 |
| 1 11 0 | 1.4483 | 64.26 | 4 | 65.7 | 1.9 | 40.9 | 10.2 |
| 2 8 −3 | 1.4420 | 64.58 | 4 | 75.9 | 2.5 | 17.8 | 1.9 |
| 1 9 2 | 1.4417 | 64.59 | 4 | 22.8 | 0.2 | 43.1 | 11.3 |
| 1 3 −4 | 1.4382 | 64.77 | 4 | 58.1 | 1.5 | 24.4 | 3.6 |
| 1 11 −1 | 1.4260 | 65.39 | 4 | 117.0 | 5.8 | 60.2 | 21.7 |
| 2 10 1 | 1.4166 | 65.88 | 4 | 98.7 | 4.1 | 41.3 | 10.1 |
| 0 0 4 | 1.4125 | 66.09 | 2 | 90.3 | 1.7 | 12.4 | 0.5 |
| 3 9 1 | 1.4064 | 66.42 | 4 | 48.5 | 1.0 | 26.3 | 4.1 |
| 5 7 0 | 1.4043 | 66.53 | 4 | 68.5 | 1.9 | 22.5 | 3.0 |
| 3 5 −4 | 1.3908 | 67.26 | 4 | 7.4 | 0.0 | 62.5 | 22.5 |
| 4 4 2 | 1.3855 | 67.56 | 4 | 0.2 | 0.0 | 35.2 | 7.1 |
| 1 11 1 | 1.3811 | 67.80 | 4 | 8.5 | 0.0 | 31.8 | 5.8 |
| 0 8 3 | 1.3771 | 68.02 | 4 | 82.1 | 2.6 | 32.2 | 5.9 |
| 6 6 −2 | 1.3761 | 68.08 | 4 | 39.4 | 0.6 | 48.3 | 13.2 |
| 1 7 3 | 1.3719 | 68.32 | 4 | 60.8 | 1.4 | 72.0 | 29.2 |
| 6 6 −1 | 1.3716 | 68.34 | 4 | 66.9 | 1.7 | 1.0 | 0.0 |
| 4 8 −3 | 1.3651 | 68.71 | 4 | 73.9 | 2.1 | 21.4 | 2.6 |
| 1 5 −4 | 1.3548 | 69.30 | 4 | 46.6 | 0.8 | 18.9 | 2.0 |
| 5 7 −3 | 1.3542 | 69.34 | 4 | 39.3 | 0.6 | 49.9 | 13.7 |
| 4 8 1 | 1.3533 | 69.39 | 4 | 69.3 | 1.8 | 18.1 | 1.8 |
| 7 1 −1 | 1.3519 | 69.47 | 4 | 84.3 | 2.7 | 49.3 | 13.4 |
| 0 12 0 | 1.3458 | 69.83 | 2 | 91.7 | 1.6 | 78.2 | 16.7 |
| 4 10 −1 | 1.3434 | 69.97 | 4 | 82.4 | 2.5 | 19.6 | 2.1 |

### Limits

As a test, six supercells were drawn from the harmonic phonons' own distribution of displacements, with zero-point motion. This is the rms force that the harmonic constants miss in them, as a share of the whole, at the first of 100, 300 and 600 K where it passes 40%. The test's supercell is smaller than the phonons', and has harmonic constants of its own. A large share need not shift an element's mean frequency much.

| T (K) | All atoms of S3 | O | Mg | P | Sb |
| --- | --- | --- | --- | --- | --- |
| 600 | 26% | 28% | 42% | 22% | 23% |

Texture, absorption, anomalous scattering and diffuse scattering are left out. With the force constants interpolated between the supercell's own wave vectors, S3 has imaginary modes down to 0.18i THz, which are left out of any sum that meets them. At q = (0, 1/4, 0) in the conventional cell's reciprocal axes, interpolation gives 0.18i THz, and a supercell that holds that wave vector gives 0.38 THz. So that mode is an artefact of the interpolation. For Mg in S3 42% of the rms force isn't harmonic at 600 K, so that element's motion is rough from there. No separate long-range electric term is added to the phonons, so the splitting of longitudinal from transverse optical modes is missing at Γ and rough near it.

## Local structure and the atoms' vibrations of polymorph S3

The phonons here are calculated in the learned interatomic potential that was used for the structure search.

Total scattering and X-ray absorption fine structure see distances between atoms, blurred by vibration. Neighbours tend to move together, so the blur is less than their separate motions would give. For two atoms joined by the unit vector d, the mean square relative displacement is σ² = d·U₁·d + d·U₂·d − 2⟨(d·u₁)(d·u₂)⟩, where U is an atom's own mean square displacement and the last term is summed over all the phonons with their phases.

### Polymorph S3

The phonons are the learned potential's, from a supercell of 3384 atoms and a mesh of 10×8×6 wave vectors. Distances are those of its static structure, with no thermal expansion.

#### Near contacts

Each row is a set of contacts that symmetry makes equal, in the first shell of its two elements. Two elements are listed if their shortest distance is within 1.25 times the larger of their nearest-neighbour distances. A shell ends at the widest gap in their distances that begins within 1.35 times the shortest. σ² is in Å². The last column is the share of the two atoms' separate motion at 300 K that their moving together removes.

| Pair | Length (Å) | In the primitive cell | σ² at 20 K | σ² at 100 K | σ² at 200 K | σ² at 300 K | σ² at 450 K | σ² at 600 K | Correlation |
| --- | --- | --- | --- | --- | --- | --- | --- | --- | --- |
| Mg–O | 1.911 | 4 | 0.0028 | 0.0028 | 0.0031 | 0.0036 | 0.0045 | 0.0055 | 70% |
| Mg–O | 2.078 | 4 | 0.0045 | 0.0047 | 0.0056 | 0.0070 | 0.0095 | 0.0122 | 52% |
| Mg–O | 2.102 | 4 | 0.0046 | 0.0048 | 0.0058 | 0.0074 | 0.0101 | 0.0129 | 42% |
| Mg–O | 2.110 | 4 | 0.0044 | 0.0047 | 0.0058 | 0.0074 | 0.0101 | 0.0130 | 43% |
| Mg–O | 2.192 | 4 | 0.0054 | 0.0058 | 0.0076 | 0.0099 | 0.0137 | 0.0178 | 31% |
| P–O | 1.486 | 4 | 0.0013 | 0.0013 | 0.0013 | 0.0013 | 0.0014 | 0.0015 | 87% |
| P–O | 1.520 | 4 | 0.0015 | 0.0015 | 0.0015 | 0.0015 | 0.0016 | 0.0018 | 84% |
| P–O | 1.521 | 4 | 0.0015 | 0.0015 | 0.0015 | 0.0015 | 0.0016 | 0.0017 | 83% |
| P–O | 1.542 | 4 | 0.0016 | 0.0016 | 0.0016 | 0.0016 | 0.0017 | 0.0019 | 80% |
| P–O | 1.555 | 4 | 0.0016 | 0.0016 | 0.0017 | 0.0017 | 0.0019 | 0.0021 | 80% |
| P–O | 1.572 | 4 | 0.0017 | 0.0017 | 0.0017 | 0.0018 | 0.0019 | 0.0022 | 82% |
| Sb–O | 1.907 | 4 | 0.0016 | 0.0016 | 0.0017 | 0.0019 | 0.0022 | 0.0026 | 71% |
| Sb–O | 1.949 | 4 | 0.0018 | 0.0018 | 0.0019 | 0.0022 | 0.0027 | 0.0033 | 76% |
| Sb–O | 1.970 | 4 | 0.0019 | 0.0019 | 0.0021 | 0.0023 | 0.0029 | 0.0036 | 73% |

Where a shell is narrow, a measurement sees its thermal σ² and the static variance of its lengths added together. By kind, and split at any gap of over 0.2 Å, these are:

| Pair | Contacts in the primitive cell | Mean length (Å) | Static variance (Å²) | Thermal σ² at 20 K (Å²) | At 300 K | Range of lengths (Å) | Range of σ² at 300 K |
| --- | --- | --- | --- | --- | --- | --- | --- |
| Mg–O | 20 | 2.079 | 0.0085 | 0.0043 | 0.0071 | 1.911 to 2.192 | 0.0036 to 0.0099 |
| P–O | 24 | 1.533 | 0.0008 | 0.0015 | 0.0016 | 1.486 to 1.572 | 0.0013 to 0.0018 |
| Sb–O | 12 | 1.942 | 0.0007 | 0.0018 | 0.0021 | 1.907 to 1.970 | 0.0019 to 0.0023 |

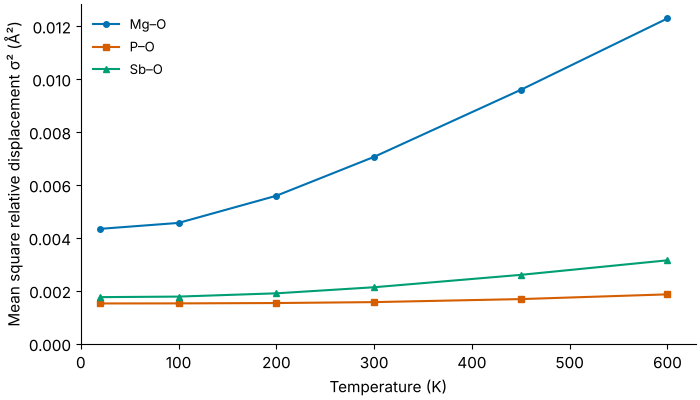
The mean σ² of each kind of near contact in S3. A stiff bond has a small value that rises slowly.

#### Pair distribution

Every pair within 13.5 Å adds a Gaussian of variance σ² at its distance. With ρᵢⱼ(r) the pairs of two elements per Å and per atom, each counted from both of its atoms, ρ the atoms per Å³ and w an element's weight, G(r) = Σ wᵢ·wⱼ·ρᵢⱼ(r)/(⟨w⟩²·r) − 4πr·ρ. Here ρ = 1/12.109. For X-rays w is taken as the atomic number, and for neutrons it is the natural element's scattering length in pymatgen's table. At 300 K, in 1/Å²:

| r (Å) | X-rays | neutrons |
| --- | --- | --- |
| 1.20 | −1.25 | −1.25 |
| 1.30 | −1.35 | −1.35 |
| 1.40 | −1.34 | −1.32 |
| 1.50 | 3.39 | 4.02 |
| 1.60 | 0.53 | 0.81 |
| 1.70 | −1.75 | −1.75 |
| 1.80 | −1.59 | −1.66 |
| 1.90 | 4.24 | 0.93 |
| 2.00 | 2.59 | 0.45 |
| 2.10 | −0.93 | −0.43 |
| 2.20 | −1.55 | −1.20 |
| 2.30 | −2.07 | −1.82 |
| 2.40 | −1.72 | −0.68 |
| 2.50 | −0.51 | 2.38 |
| 2.60 | −1.27 | 0.71 |
| 2.70 | −1.51 | 0.22 |
| 2.80 | −1.60 | 0.08 |
| 2.90 | −1.87 | −0.58 |
| 3.00 | −1.65 | −0.75 |
| 3.10 | −0.47 | −0.11 |
| 3.20 | 6.79 | 1.47 |
| 3.30 | 3.81 | 1.15 |
| 3.40 | 0.15 | 0.08 |
| 3.50 | −0.54 | −0.70 |
| 3.60 | −0.49 | −0.68 |
| 3.70 | −1.28 | −1.14 |
| 3.80 | −1.63 | −1.30 |
| 3.90 | −1.23 | −0.63 |
| 4.00 | −0.84 | −0.01 |
| 4.10 | 0.27 | 0.32 |
| 4.20 | 2.28 | 0.49 |
| 4.30 | 0.45 | −0.42 |
| 4.40 | −1.20 | −0.60 |
| 4.50 | −0.73 | 0.21 |
| 4.60 | 0.64 | 0.68 |
| 4.70 | 1.79 | 0.79 |
| 4.80 | −0.10 | 0.95 |
| 4.90 | −1.22 | 0.76 |
| 5.00 | −1.04 | 0.40 |
| 5.10 | 0.19 | 1.03 |
| 5.20 | 0.00 | 0.35 |
| 5.30 | −0.24 | −0.18 |
| 5.40 | −0.22 | 0.07 |
| 5.50 | −0.23 | −0.11 |
| 5.60 | −0.94 | −1.00 |
| 5.70 | −1.87 | −1.41 |
| 5.80 | −1.61 | −1.06 |
| 5.90 | −1.41 | −0.98 |
| 6.00 | −1.49 | −0.91 |
| 6.10 | 1.29 | 0.28 |
| 6.20 | 4.03 | 1.62 |
| 6.30 | 3.11 | 1.56 |
| 6.40 | 2.35 | 0.81 |
| 6.50 | 1.69 | 0.14 |
| 6.60 | 1.81 | 0.51 |
| 6.70 | 0.98 | 0.36 |
| 6.80 | −0.23 | −0.29 |
| 6.90 | −1.25 | −0.72 |
| 7.00 | −1.76 | −1.17 |
| 7.10 | −2.17 | −1.38 |
| 7.20 | −1.66 | −0.64 |
| 7.30 | −1.28 | 0.33 |
| 7.40 | −0.83 | 0.93 |
| 7.50 | 1.11 | 0.90 |
| 7.60 | 1.93 | 0.42 |
| 7.70 | 0.10 | −0.05 |
| 7.80 | −0.75 | −0.19 |
| 7.90 | −0.89 | −0.57 |
| 8.00 | −0.72 | −0.75 |

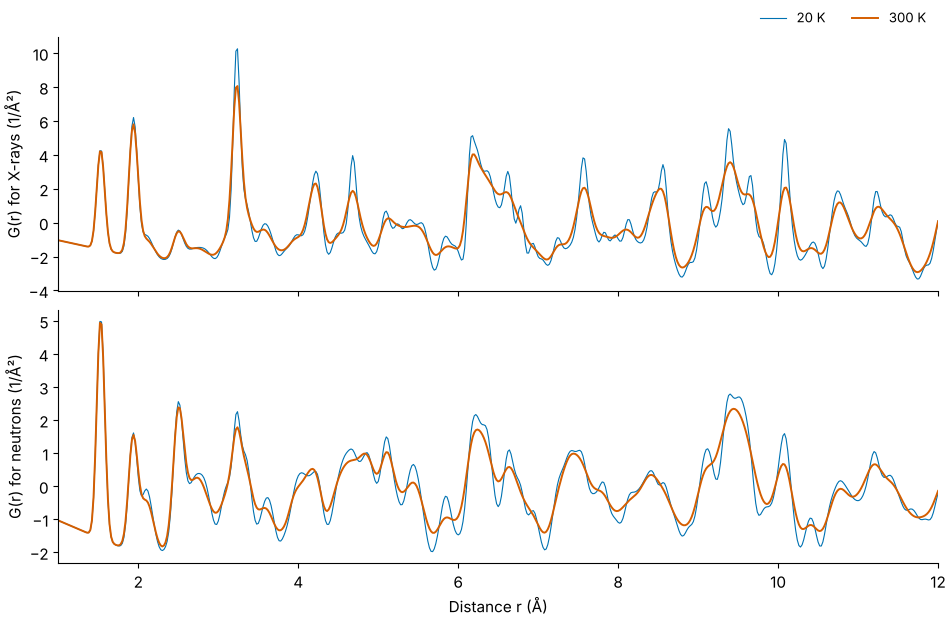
The reduced pair distribution function of S3 at 20 and 300 K, weighted for X-rays and for neutrons. The peaks' widths come from harmonic vibration alone, with no instrument's blur.

#### Kinetic energies and isotopes

An atom's kinetic energy K is half of its share of every mode's energy, and its mean force constant is its mass times its mean square angular frequency. K exceeds the classical 3kT/2 by an amount that, when hot, goes as the force constant over the mass, so among one element's sites the stiffest draws the heavy isotopes most. Modes too soft to count elsewhere are given their classical energy here. For a nominal isotope one unit heavier than the element's mean mass m, whether or not it has one, ln β = (K/kT − 3/2)/(m + 1), to first order in the mass. For the first site below at 300 K that is (62.827/25.852 − 1.5)/(16.00 + 1) = 54.72×10⁻³. Between two phases at equilibrium the difference of their 1000 ln β is the vibrational part of the fractionation, per thousand. In the heaviest elements the nucleus's size matters more.

| Element | Atoms | Nearest neighbour (Å) | K at 20 K (meV) | K at 300 K | K at 600 K | Force constant (N/m) | 1000 ln β at 300 K | At 600 K |
| --- | --- | --- | --- | --- | --- | --- | --- | --- |
| O | 4 | 1.486 | 48.072 | 62.827 | 92.412 | 419 | 54.72 | 16.90 |
| O | 4 | 1.521 | 49.865 | 61.860 | 91.190 | 374 | 52.52 | 15.51 |
| O | 4 | 1.572 | 51.301 | 63.115 | 91.861 | 390 | 55.38 | 16.28 |
| O | 4 | 1.542 | 51.101 | 62.937 | 91.834 | 391 | 54.97 | 16.24 |
| O | 4 | 1.555 | 51.271 | 62.608 | 91.486 | 379 | 54.22 | 15.85 |
| O | 4 | 1.520 | 49.797 | 61.802 | 91.139 | 372 | 52.39 | 15.45 |
| Mg | 4 | 1.911 | 27.648 | 46.044 | 81.380 | 150 | 11.11 | 2.92 |
| P | 2 | 1.486 | 62.140 | 71.983 | 97.850 | 1099 | 40.17 | 12.28 |
| P | 4 | 1.520 | 61.889 | 71.547 | 97.407 | 1065 | 39.64 | 12.01 |
| Sb | 2 | 1.907 | 23.840 | 45.332 | 81.081 | 701 | 2.07 | 0.56 |

### Limits

As a test, six supercells were drawn from the harmonic phonons' own distribution of displacements, with zero-point motion. This is the rms force that the harmonic constants miss in them, as a share of the whole, at the first of 100, 300 and 600 K where it passes 40%. The test's supercell is smaller than the phonons', and has harmonic constants of its own. A large share need not shift an element's mean frequency much.

| T (K) | All atoms of S3 | O | Mg | P | Sb |
| --- | --- | --- | --- | --- | --- |
| 600 | 26% | 28% | 42% | 22% | 23% |

The motion is harmonic, so the peaks are symmetric. These values have no error bar of their own. With the force constants interpolated between the supercell's own wave vectors, S3 has imaginary modes down to 0.18i THz, which are left out of any sum that meets them. At q = (0, 1/4, 0) in the conventional cell's reciprocal axes, interpolation gives 0.18i THz, and a supercell that holds that wave vector gives 0.38 THz. So that mode is an artefact of the interpolation. For Mg in S3 42% of the rms force isn't harmonic at 600 K, so that element's motion is rough from there. No separate long-range electric term is added to the phonons, so the splitting of longitudinal from transverse optical modes is missing at Γ and rough near it.

## Carrier masses of Mg2SbP3O12 (S3)

The bands are VASP's, in r²SCAN, with a Hubbard U where the polymorph has one.

The values are those of state S3, which stands for the polymorph.

### The bands

The cell, in Å, is the one relaxed in r²SCAN+rVV10, with 36 atoms. Tensors below are in its Cartesian frame, directions in square brackets are the nearest short multiples of its vectors, within 8°, and k-points are fractions of its reciprocal vectors.

```
    2.5064     0.0000    -5.6296
   -7.1522     0.0000    -5.6305
   -4.8293     8.0507    -0.0004
```

The density was found in r²SCAN without spin–orbit coupling, in VASP, with plane waves to 500 eV on a 5×5×5 mesh. rVV10, which serves the forces, is left out.

VASP printed these iterations, with the energy, its change and the residuals:

```
       N       E                     dE             d eps       ncg     rms          rms(c)
DAV:   1    -0.353194517481E+03   -0.35319E+03   -0.69121E+00 20880   0.183E+01    0.351E+00
DAV:   2    -0.353133521482E+03    0.60996E-01   -0.57212E-01 20704   0.583E+00    0.230E+00
DAV:   3    -0.353130897169E+03    0.26243E-02   -0.16912E-01 21448   0.346E+00    0.110E+00
DAV:   4    -0.353129561900E+03    0.13353E-02   -0.24132E-02 20640   0.121E+00    0.554E-01
DAV:   5    -0.353129598020E+03   -0.36120E-04   -0.18199E-03 18672   0.526E-01    0.106E-01
DAV:   6    -0.353129500004E+03    0.98016E-04   -0.33443E-04 13432   0.211E-01    0.939E-02
DAV:   7    -0.353129502908E+03   -0.29043E-05   -0.17205E-04 10408   0.126E-01    0.144E-02
DAV:   8    -0.353129506500E+03   -0.35917E-05   -0.40172E-05  9624   0.189E-01
   1 F= -.35312951E+03 E0= -.35312951E+03  d E =-.289940E-30
```

Transport needs the bands' slopes within a few kT of each edge, which a uniform mesh smooths over where a valley is narrow. So the levels were found on an 8×8×8 mesh, and its spacing was then halved, up to three times, wherever a band bends sharply near an edge. That gave 188 distinct k-points, 150 of them on the uniform mesh. 14 valence and 2 conduction bands come within 1.2 eV of the edges, and BoltzTraP2 fitted each by a Fourier series that reaches 119 Å in real space. The density, the levels and the fit took 3191 s on 16 CPUs (Intel Xeon).

These are the levels in eV that VASP returned at the 160 k-points that come nearest to either edge, with the nearest first. V1 is the highest valence level and C1 the lowest conduction level.

| k | V3 | V2 | V1 | C1 | C2 |
| --- | --- | --- | --- | --- | --- |
| (0, 0, 0) | 2.0085 | 2.0683 | 2.0744 | 6.1227 | 6.3278 |
| (0.125, −0.25, 0.25) | 1.9996 | 2.0528 | 2.1029 | 6.4289 | 6.4679 |
| (0.125, −0.25, 0.125) | 2.0126 | 2.0494 | 2.1014 | 6.3981 | 6.4685 |
| (0.25, 0, −0.125) | 1.9807 | 2.0706 | 2.0999 | 6.5762 | 6.7439 |
| (0.25, −0.125, −0.25) | 2.0067 | 2.0577 | 2.0998 | 6.6008 | 6.7562 |
| (0.125, −0.125, 0.125) | 1.9938 | 2.0604 | 2.0995 | 6.3445 | 6.4586 |
| (0.125, −0.125, 0) | 1.9933 | 2.0603 | 2.0993 | 6.2940 | 6.4535 |
| (0.25, 0, 0) | 1.9819 | 2.0687 | 2.0989 | 6.5939 | 6.7456 |
| (0.125, −0.125, −0.125) | 1.9894 | 2.0619 | 2.0985 | 6.2732 | 6.4510 |
| (0.125, −0.25, 0) | 2.0239 | 2.0457 | 2.0983 | 6.3573 | 6.4657 |
| (0.25, −0.125, 0) | 2.0066 | 2.0553 | 2.0983 | 6.6296 | 6.7590 |
| (0.125, −0.125, 0.25) | 1.9865 | 2.0651 | 2.0976 | 6.3972 | 6.4609 |
| (0, 0, 0.062) | 2.0097 | 2.0636 | 2.0780 | 6.1294 | 6.3285 |
| (0.125, −0.125, 0.375) | 1.9814 | 2.0682 | 2.0963 | 6.4224 | 6.4583 |
| (0.25, −0.125, 0.125) | 1.9998 | 2.0554 | 2.0960 | 6.6715 | 6.7614 |
| (0.25, 0, 0.125) | 1.9815 | 2.0663 | 2.0956 | 6.6373 | 6.7491 |
| (0, 0.062, 0) | 2.0081 | 2.0672 | 2.0749 | 6.1302 | 6.3288 |
| (0.5, 0.125, −0.25) | 1.9687 | 2.0678 | 2.0954 | 7.1761 | 7.2631 |
| (0.125, −0.25, −0.25) | 2.0249 | 2.0482 | 2.0951 | 6.3286 | 6.4628 |
| (0.375, 0, −0.25) | 1.9884 | 2.0686 | 2.0948 | 6.9655 | 7.0968 |
| (0.25, −0.125, 0.25) | 1.9872 | 2.0578 | 2.0941 | 6.7039 | 6.7602 |
| (0.125, −0.375, 0.25) | 2.0137 | 2.0406 | 2.0937 | 6.4434 | 6.4628 |
| (0.125, 0, 0.125) | 1.9773 | 2.0670 | 2.0930 | 6.2973 | 6.4470 |
| (0.5, 0, 0.25) | 1.9827 | 2.0656 | 2.0930 | 7.1686 | 7.2642 |
| (0.5, 0.25, −0.125) | 1.9458 | 2.0691 | 2.0930 | 7.1949 | 7.2604 |
| (0.125, −0.375, 0.125) | 2.0222 | 2.0392 | 2.0929 | 6.4330 | 6.4654 |
| (0.5, 0, 0.125) | 1.9841 | 2.0648 | 2.0929 | 7.1689 | 7.2641 |
| (0, 0.375, −0.375) | 2.0102 | 2.0540 | 2.0928 | 6.3376 | 6.3445 |
| (0.5, 0, 0) | 1.9855 | 2.0640 | 2.0927 | 7.1692 | 7.2640 |
| (0.375, −0.25, 0.125) | 1.9648 | 2.0546 | 2.0926 | 7.0491 | 7.1084 |
| (0.5, 0.125, 0) | 1.9742 | 2.0660 | 2.0926 | 7.1760 | 7.2634 |
| (0.375, 0, 0) | 1.9886 | 2.0663 | 2.0924 | 6.9841 | 7.0980 |
| (0.25, −0.25, −0.25) | 2.0227 | 2.0431 | 2.0921 | 6.6348 | 6.7668 |
| (0.375, 0.125, −0.125) | 1.9670 | 2.0761 | 2.0921 | 6.9710 | 7.0887 |
| (0.375, −0.125, −0.25) | 2.0003 | 2.0582 | 2.0921 | 6.9747 | 7.1053 |
| (0.25, −0.25, −0.375) | 2.0224 | 2.0423 | 2.0919 | 6.6465 | 6.7676 |
| (0.375, −0.125, −0.375) | 1.9990 | 2.0576 | 2.0919 | 6.9838 | 7.1059 |
| (0.125, 0, 0) | 1.9719 | 2.0716 | 2.0917 | 6.2539 | 6.4425 |
| (0.25, −0.25, 0) | 2.0169 | 2.0433 | 2.0914 | 6.6750 | 6.7690 |
| (0.375, −0.125, 0) | 1.9933 | 2.0572 | 2.0914 | 7.0060 | 7.1068 |
| (0.375, −0.125, 0.125) | 1.9813 | 2.0582 | 2.0914 | 7.0293 | 7.1063 |
| (0.375, −0.125, 0.25) | 1.9689 | 2.0589 | 2.0914 | 7.0396 | 7.1053 |
| (0.25, −0.25, 0.125) | 2.0062 | 2.0465 | 2.0910 | 6.7049 | 6.7683 |
| (0.375, −0.375, 0.125) | 1.9497 | 2.0538 | 2.0909 | 7.0638 | 7.0998 |
| (0.5, 0.25, 0) | 1.9493 | 2.0682 | 2.0909 | 7.1945 | 7.2608 |
| (0.25, −0.25, 0.25) | 1.9998 | 2.0478 | 2.0908 | 6.7185 | 6.7666 |
| (0.375, −0.25, 0) | 1.9774 | 2.0529 | 2.0906 | 7.0341 | 7.1105 |
| (0.25, 0.125, 0.125) | 1.9587 | 2.0720 | 2.0905 | 6.6224 | 6.7384 |
| (0.375, 0.125, 0) | 1.9682 | 2.0745 | 2.0905 | 6.9808 | 7.0893 |
| (0.062, −0.125, 0.125) | 1.9977 | 2.0619 | 2.0905 | 6.2420 | 6.3702 |
| (0.25, 0, 0.25) | 1.9743 | 2.0680 | 2.0904 | 6.6830 | 6.7499 |
| (0.125, 0, 0.25) | 1.9778 | 2.0672 | 2.0902 | 6.3597 | 6.4516 |
| (0.25, 0.125, 0) | 1.9567 | 2.0772 | 2.0901 | 6.5904 | 6.7359 |
| (0.125, −0.375, 0) | 2.0334 | 2.0382 | 2.0900 | 6.4104 | 6.4684 |
| (0.062, −0.125, 0.062) | 1.9960 | 2.0621 | 2.0897 | 6.2140 | 6.3672 |
| (0.375, −0.375, 0) | 1.9535 | 2.0529 | 2.0896 | 7.0577 | 7.1023 |
| (0, 0.375, 0.5) | 2.0214 | 2.0505 | 2.0890 | 6.3180 | 6.3457 |
| (0.5, 0.125, 0.125) | 1.9798 | 2.0642 | 2.0890 | 7.1754 | 7.2640 |
| (0.375, 0, 0.125) | 1.9848 | 2.0645 | 2.0889 | 7.0112 | 7.0988 |
| (0.062, −0.062, 0.188) | 1.9974 | 2.0616 | 2.0884 | 6.2456 | 6.3681 |
| (0.062, −0.125, 0) | 1.9923 | 2.0639 | 2.0883 | 6.1927 | 6.3648 |
| (0.062, −0.062, 0.125) | 1.9965 | 2.0625 | 2.0883 | 6.2135 | 6.3650 |
| (0.375, −0.25, 0.5) | 1.9881 | 2.0507 | 2.0882 | 7.0146 | 7.1114 |
| (0.125, 0.125, 0.25) | 1.9868 | 2.0562 | 2.0874 | 6.3394 | 6.4452 |
| (0.25, 0.125, 0.25) | 1.9584 | 2.0694 | 2.0873 | 6.6688 | 6.7408 |
| (0.25, 0, 0.375) | 1.9632 | 2.0704 | 2.0872 | 6.7046 | 6.7476 |
| (0.375, −0.25, −0.375) | 1.9938 | 2.0492 | 2.0870 | 7.0014 | 7.1113 |
| (0.062, −0.125, −0.125) | 1.9887 | 2.0656 | 2.0870 | 6.1811 | 6.3634 |
| (0.375, 0.5, 0) | 1.9372 | 2.0586 | 2.0869 | 7.0714 | 7.0783 |
| (0.25, 0.25, 0.25) | 1.9512 | 2.0596 | 2.0868 | 6.6740 | 6.7343 |
| (0.062, −0.062, 0.062) | 1.9942 | 2.0654 | 2.0867 | 6.1865 | 6.3621 |
| (0, 0, 0.25) | 2.0222 | 2.0412 | 2.0866 | 6.2108 | 6.3367 |
| (0.5, 0.125, 0.25) | 1.9823 | 2.0637 | 2.0866 | 7.1747 | 7.2645 |
| (0.125, 0.125, 0.375) | 1.9877 | 2.0529 | 2.0865 | 6.3957 | 6.4473 |
| (0.375, −0.375, 0.375) | 1.9606 | 2.0503 | 2.0865 | 7.0445 | 7.1062 |
| (0.25, 0.25, 0.375) | 1.9506 | 2.0553 | 2.0864 | 6.7090 | 6.7350 |
| (0, 0, 0.375) | 2.0304 | 2.0307 | 2.0863 | 6.2759 | 6.3396 |
| (0.375, 0, 0.25) | 1.9766 | 2.0646 | 2.0863 | 7.0312 | 7.0983 |
| (0.375, 0.125, 0.125) | 1.9700 | 2.0715 | 2.0863 | 7.0046 | 7.0902 |
| (0.062, 0, 0.125) | 1.9991 | 2.0616 | 2.0860 | 6.1929 | 6.3610 |
| (0, 0.5, 0) | 2.0345 | 2.0437 | 2.0858 | 6.3277 | 6.3399 |
| (0.25, 0.25, 0.5) | 1.9495 | 2.0541 | 2.0858 | 6.7284 | 6.7301 |
| (0.5, 0.25, 0.125) | 1.9562 | 2.0664 | 2.0858 | 7.1935 | 7.2614 |
| (0.062, 0.062, 0.188) | 2.0065 | 2.0536 | 2.0856 | 6.2111 | 6.3613 |
| (0.375, 0.5, 0.25) | 1.9371 | 2.0556 | 2.0855 | 7.0647 | 7.0853 |
| (0.5, 0.375, 0) | 1.9244 | 2.0713 | 2.0855 | 7.2186 | 7.2540 |
| (0.125, 0.125, 0.5) | 1.9875 | 2.0529 | 2.0853 | 6.4245 | 6.4428 |
| (0, 0.062, 0.25) | 2.0178 | 2.0474 | 2.0853 | 6.1978 | 6.3359 |
| (0, 0, 0.5) | 2.0265 | 2.0340 | 2.0852 | 6.3084 | 6.3349 |
| (0, 0, 0.188) | 2.0172 | 2.0486 | 2.0852 | 6.1770 | 6.3336 |
| (0.125, −0.375, −0.375) | 2.0293 | 2.0505 | 2.0850 | 6.3883 | 6.4702 |
| (0.25, 0.375, 0.5) | 1.9679 | 2.0395 | 2.0847 | 6.7208 | 6.7477 |
| (0, 0.5, 0.125) | 2.0271 | 2.0495 | 2.0846 | 6.3215 | 6.3455 |
| (0.062, −0.062, 0) | 1.9918 | 2.0690 | 2.0845 | 6.1684 | 6.3601 |
| (0.25, 0.25, 0.125) | 1.9497 | 2.0670 | 2.0844 | 6.6397 | 6.7325 |
| (0.25, 0.375, 0.375) | 1.9679 | 2.0428 | 2.0843 | 6.7167 | 6.7363 |
| (0.062, 0.125, 0.25) | 2.0164 | 2.0441 | 2.0843 | 6.2384 | 6.3631 |
| (0, 0.25, −0.375) | 2.0032 | 2.0685 | 2.0842 | 6.3295 | 6.3442 |
| (0.375, −0.375, 0.5) | 1.9666 | 2.0475 | 2.0842 | 7.0326 | 7.1087 |
| (0.125, 0.125, 0.125) | 1.9828 | 2.0649 | 2.0841 | 6.2853 | 6.4403 |
| (0, 0.25, 0.5) | 2.0068 | 2.0650 | 2.0840 | 6.3078 | 6.3468 |
| (0.375, 0.25, 0.125) | 1.9480 | 2.0724 | 2.0840 | 7.0165 | 7.0833 |
| (0, 0.125, 0.375) | 2.0141 | 2.0532 | 2.0837 | 6.2575 | 6.3416 |
| (0.375, 0.375, 0.125) | 1.9342 | 2.0669 | 2.0837 | 7.0445 | 7.0785 |
| (0, 0.125, 0.312) | 2.0150 | 2.0521 | 2.0837 | 6.2261 | 6.3393 |
| (0.375, 0.5, 0.375) | 1.9364 | 2.0514 | 2.0836 | 7.0576 | 7.0925 |
| (0.25, −0.375, −0.375) | 2.0218 | 2.0314 | 2.0835 | 6.6761 | 6.7714 |
| (0.375, 0.25, 0) | 1.9459 | 2.0784 | 2.0835 | 7.0016 | 7.0834 |
| (0.375, 0.375, 0.25) | 1.9346 | 2.0610 | 2.0835 | 7.0568 | 7.0766 |
| (0.25, −0.375, 0.5) | 2.0170 | 2.0347 | 2.0834 | 6.6896 | 6.7692 |
| (0.125, 0, 0.375) | 1.9750 | 2.0738 | 2.0833 | 6.4088 | 6.4498 |
| (0.25, −0.375, 0.125) | 2.0039 | 2.0416 | 2.0833 | 6.7244 | 6.7602 |
| (0.375, 0.375, 0) | 1.9339 | 2.0700 | 2.0833 | 7.0392 | 7.0793 |
| (0.375, −0.375, −0.375) | 1.9690 | 2.0461 | 2.0833 | 7.0277 | 7.1095 |
| (0.25, −0.375, 0) | 2.0096 | 2.0389 | 2.0832 | 6.7092 | 6.7650 |
| (0, 0.062, 0.188) | 2.0140 | 2.0536 | 2.0832 | 6.1668 | 6.3327 |
| (0, 0.5, 0.25) | 2.0196 | 2.0531 | 2.0831 | 6.3174 | 6.3491 |
| (0.062, 0, 0.062) | 1.9967 | 2.0670 | 2.0831 | 6.1692 | 6.3585 |
| (0.062, −0.062, −0.062) | 1.9906 | 2.0708 | 2.0831 | 6.1621 | 6.3594 |
| (0.25, 0.375, 0.25) | 1.9660 | 2.0488 | 2.0829 | 6.6991 | 6.7313 |
| (0.062, 0.062, 0.125) | 2.0034 | 2.0599 | 2.0829 | 6.1835 | 6.3585 |
| (0, 0.062, 0.125) | 2.0104 | 2.0607 | 2.0796 | 6.1430 | 6.3302 |
| (0, 0.125, 0.25) | 2.0136 | 2.0540 | 2.0825 | 6.1951 | 6.3363 |
| (0.375, 0.375, 0.375) | 1.9345 | 2.0565 | 2.0825 | 7.0675 | 7.0759 |
| (0.375, 0.5, 0.5) | 1.9354 | 2.0487 | 2.0825 | 7.0528 | 7.0971 |
| (0, 0, 0.125) | 2.0128 | 2.0562 | 2.0823 | 6.1484 | 6.3306 |
| (0.125, 0.25, 0.5) | 2.0151 | 2.0351 | 2.0822 | 6.4324 | 6.4459 |
| (0.25, 0.125, 0.375) | 1.9553 | 2.0713 | 2.0821 | 6.7050 | 6.7388 |
| (0.062, 0.125, 0.188) | 2.0115 | 2.0511 | 2.0821 | 6.2094 | 6.3602 |
| (0.125, 0.25, 0.375) | 2.0135 | 2.0362 | 2.0820 | 6.3975 | 6.4464 |
| (0, 0.25, 0.375) | 2.0138 | 2.0578 | 2.0819 | 6.2636 | 6.3445 |
| (0.375, 0.25, 0.25) | 1.9503 | 2.0677 | 2.0819 | 7.0377 | 7.0830 |
| (0.375, 0.375, 0.5) | 1.9344 | 2.0549 | 2.0819 | 7.0699 | 7.0777 |
| (0.5, 0.375, 0.125) | 1.9282 | 2.0695 | 2.0817 | 7.2175 | 7.2539 |
| (0.25, 0.5, −0.375) | 1.9996 | 2.0314 | 2.0816 | 6.7037 | 6.7659 |
| (0.125, −0.375, −0.25) | 2.0267 | 2.0569 | 2.0815 | 6.3790 | 6.4707 |
| (0.25, 0.5, 0.5) | 1.9981 | 2.0331 | 2.0815 | 6.7071 | 6.7617 |
| (0, 0.125, 0.5) | 2.0103 | 2.0586 | 2.0813 | 6.3061 | 6.3404 |
| (0.062, 0.188, 0.312) | 2.0261 | 2.0376 | 2.0813 | 6.2707 | 6.3655 |
| (0, 0.188, 0.312) | 2.0130 | 2.0566 | 2.0812 | 6.2290 | 6.3405 |
| (0.25, 0.25, 0) | 1.9486 | 2.0729 | 2.0810 | 6.6255 | 6.7318 |
| (0, 0.375, 0) | 2.0333 | 2.0454 | 2.0809 | 6.2905 | 6.3461 |
| (0.25, 0.375, 0) | 1.9637 | 2.0544 | 2.0808 | 6.6828 | 6.7313 |
| (0.25, 0.5, 0.375) | 1.9942 | 2.0373 | 2.0808 | 6.7152 | 6.7508 |
| (0.5, 0.25, 0.25) | 1.9619 | 2.0650 | 2.0807 | 7.1923 | 7.2617 |
| (0.375, 0.125, 0.25) | 1.9692 | 2.0708 | 2.0806 | 7.0289 | 7.0905 |
| (0, 0.125, 0.062) | 2.0062 | 2.0702 | 2.0704 | 6.1453 | 6.3308 |
| (0.25, 0.5, 0) | 1.9898 | 2.0419 | 2.0800 | 6.7237 | 6.7387 |
| (0, 0.125, 0.188) | 2.0104 | 2.0586 | 2.0797 | 6.1689 | 6.3334 |
| (0.062, 0.188, 0.25) | 2.0204 | 2.0435 | 2.0797 | 6.2429 | 6.3629 |
| (0.25, 0.5, 0.125) | 1.9879 | 2.0438 | 2.0796 | 6.7298 | 6.7308 |
| (0.125, 0.25, 0.25) | 2.0048 | 2.0445 | 2.0795 | 6.3514 | 6.4429 |
| (0, 0.188, 0.25) | 2.0116 | 2.0572 | 2.0793 | 6.2030 | 6.3378 |
| (0.375, 0.25, 0.375) | 1.9511 | 2.0655 | 2.0792 | 7.0533 | 7.0818 |
| (0.062, 0, 0) | 1.9952 | 2.0724 | 2.0790 | 6.1564 | 6.3571 |
| (0.062, 0.062, 0.062) | 2.0010 | 2.0665 | 2.0789 | 6.1652 | 6.3566 |
| (0.5, 0.25, 0.375) | 1.9639 | 2.0644 | 2.0787 | 7.1917 | 7.2619 |
| (0.062, 0.125, 0.125) | 2.0075 | 2.0582 | 2.0786 | 6.1872 | 6.3579 |
| (0.5, 0.5, 0) | 1.9104 | 2.0776 | 2.0778 | 7.2400 | 7.2401 |
| (0, 0.25, 0) | 2.0137 | 2.0555 | 2.0767 | 6.2203 | 6.3403 |

BoltzTraP2 returned 2.1031 eV for the valence band's top and 6.1227 eV for the conduction band's bottom. Their difference is a gap of 4.020 eV, against 4.009 eV in the run that relaxed the cell, which had rVV10 and other settings. A semilocal gap is too narrow, and a hybrid functional widens it by mixing in exact exchange. In separate runs in our DFT code, the dielectric-dependent hybrid of r²SCAN made this state's gap 3.346 eV wider than r²SCAN did, so for transport the two sides were moved that much further apart. That matters only for carriers that heat excites across it, and leaves the masses as they are.

A series can swing between its points, so 40 further k-points beside the edges were calculated and kept out of the fit:

| k | V1 calculated | V1 fitted | C1 calculated | C1 fitted |
| --- | --- | --- | --- | --- |
| (0.004, −0.005, −0.014) | 2.0746 | 2.0745 | 6.1230 | 6.1230 |
| (−0.02, −0.026, 0.008) | 2.0747 | 2.0745 | 6.1269 | 6.1269 |
| (−0.012, 0.012, −0.012) | 2.0752 | 2.0753 | 6.1251 | 6.1252 |
| (−0.051, −0.007, 0.073) | 2.0787 | 2.0787 | 6.1484 | 6.1484 |
| (0.004, −0.005, 0.111) | 2.0818 | 2.0817 | 6.1449 | 6.1448 |
| (−0.02, −0.026, 0.133) | 2.0829 | 2.0829 | 6.1566 | 6.1566 |
| (−0.012, 0.012, 0.114) | 2.0810 | 2.0809 | 6.1415 | 6.1414 |
| (−0.051, −0.007, 0.198) | 2.0859 | 2.0858 | 6.1915 | 6.1916 |
| (0.004, 0.12, −0.014) | 2.0763 | 2.0764 | 6.1517 | 6.1516 |
| (−0.02, 0.099, 0.008) | 2.0772 | 2.0772 | 6.1453 | 6.1453 |
| (−0.012, 0.137, −0.012) | 2.0782 | 2.0784 | 6.1626 | 6.1625 |
| (−0.051, 0.118, 0.073) | 2.0837 | 2.0831 | 6.1666 | 6.1666 |
| (0.004, 0.12, 0.236) | 2.0822 | 2.0822 | 6.1891 | 6.1891 |
| (−0.02, 0.099, 0.258) | 2.0844 | 2.0847 | 6.1974 | 6.1974 |
| (−0.012, 0.137, 0.238) | 2.0821 | 2.0822 | 6.1897 | 6.1897 |
| (−0.051, 0.118, 0.323) | 2.0884 | 2.0886 | 6.2395 | 6.2396 |
| (0.004, 0.245, 0.111) | 2.0707 | 2.0712 | 6.1995 | 6.1995 |
| (−0.02, 0.224, 0.133) | 2.0774 | 2.0760 | 6.1929 | 6.1930 |
| (−0.012, 0.262, 0.114) | 2.0749 | 2.0734 | 6.2108 | 6.2108 |
| (−0.051, 0.243, 0.198) | 2.0854 | 2.0831 | 6.2243 | 6.2243 |
| (0.129, −0.255, 0.111) | 2.1010 | 2.1011 | 6.4025 | 6.4024 |
| (0.105, −0.276, 0.133) | 2.1008 | 2.1005 | 6.3758 | 6.3759 |
| (0.113, −0.238, 0.114) | 2.1010 | 2.1007 | 6.3675 | 6.3676 |
| (0.074, −0.257, 0.198) | 2.0999 | 2.0983 | 6.3440 | 6.3444 |
| (0.129, −0.255, 0.236) | 2.1027 | 2.1027 | 6.4341 | 6.4340 |
| (0.105, −0.276, 0.258) | 2.1029 | 2.1026 | 6.4030 | 6.4035 |
| (0.113, −0.238, 0.238) | 2.1027 | 2.1024 | 6.4040 | 6.4041 |
| (0.074, −0.257, 0.323) | 2.1013 | 2.0994 | 6.3661 | 6.3671 |
| (0.129, −0.13, 0.111) | 2.1001 | 2.1001 | 6.3479 | 6.3480 |
| (0.105, −0.151, 0.133) | 2.0984 | 2.0982 | 6.3225 | 6.3225 |
| (0.113, −0.113, 0.114) | 2.0978 | 2.0977 | 6.3100 | 6.3100 |
| (0.074, −0.132, 0.198) | 2.0922 | 2.0923 | 6.2947 | 6.2946 |
| (0.254, −0.005, −0.139) | 2.0999 | 2.1000 | 6.5880 | 6.5880 |
| (0.23, −0.026, −0.117) | 2.1012 | 2.1012 | 6.5182 | 6.5182 |
| (0.238, 0.012, −0.137) | 2.0994 | 2.0993 | 6.5389 | 6.5388 |
| (0.199, −0.007, −0.052) | 2.0999 | 2.0997 | 6.4282 | 6.4281 |
| (0.254, −0.13, −0.264) | 2.0992 | 2.0993 | 6.6145 | 6.6145 |
| (0.23, −0.151, −0.242) | 2.1000 | 2.1001 | 6.5477 | 6.5478 |
| (0.238, −0.113, −0.262) | 2.1007 | 2.1008 | 6.5648 | 6.5648 |
| (0.199, −0.132, −0.177) | 2.1020 | 2.1022 | 6.4498 | 6.4498 |

Over all the bands, weighted by how near each level is to its edge, the root mean square miss is 0.9 meV. The series doesn't overshoot the calculated edges.

### Valleys and band edges

A valley is a minimum of a band's distance from the gap. Minima with a barrier of under 15 meV between them count as one valley, which is placed at a point of symmetry if it holds one, and its depth is that of its lowest point. These lie within 0.3 eV of their edge. Copies are those that symmetry makes, less any that are joined in that way, and more copies or bands hold more carriers at the same energy.

| Carriers | k | Depth (eV) | Copies | Bands |
| --- | --- | --- | --- | --- |
| holes | (0.5, 0, 0.5) | 0.000 | 1 | 1 |
| holes | (0.5, 0.5, 0) | 0.023 | 1 | 1 |
| holes | (0, 0.5, 0) | 0.067 | 1 | 1 |
| holes | (0, 0.5, 0) | 0.087 | 1 | 1 |
| electrons | (0, 0, 0) | 0.000 | 1 | 1 |
| electrons | (0, 0, 0) | 0.205 | 1 | 1 |

The highest valence band is 0.04 eV wide among the calculated points, and the lowest conduction band 1.12 eV.

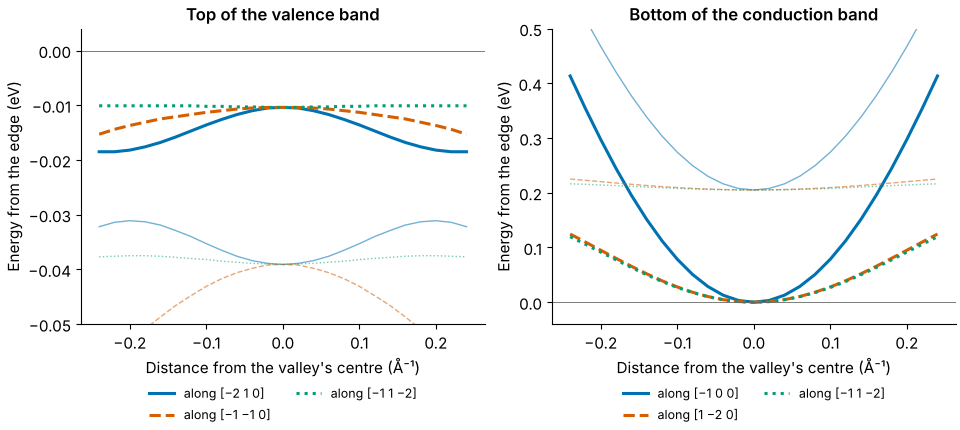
The interpolated bands of Mg2SbP3O12 (S3) near each edge, in r²SCAN, along the three principal axes of that side's conductivity. Thick lines are the band at the edge, and thin ones any of the next three that come into view. The two panels have their own scales.

The band at the holes' edge, in eV from that edge, through k = (0.5, 0, 0.5):

| Distance (Å⁻¹) | Along [−2 1 0] | Along [−1 −1 0] | Along [−1 1 −2] |
| --- | --- | --- | --- |
| −0.24 | −0.0185 | −0.0153 | −0.0101 |
| −0.22 | −0.0185 | −0.0144 | −0.0101 |
| −0.20 | −0.0182 | −0.0137 | −0.0101 |
| −0.18 | −0.0176 | −0.0131 | −0.0101 |
| −0.16 | −0.0168 | −0.0125 | −0.0101 |
| −0.14 | −0.0158 | −0.0121 | −0.0101 |
| −0.12 | −0.0147 | −0.0117 | −0.0101 |
| −0.10 | −0.0136 | −0.0113 | −0.0102 |
| −0.08 | −0.0126 | −0.0110 | −0.0102 |
| −0.06 | −0.0117 | −0.0107 | −0.0103 |
| −0.04 | −0.0110 | −0.0105 | −0.0103 |
| −0.02 | −0.0105 | −0.0104 | −0.0104 |
| 0.00 | −0.0104 | −0.0104 | −0.0104 |
| 0.02 | −0.0105 | −0.0104 | −0.0104 |
| 0.04 | −0.0110 | −0.0105 | −0.0103 |
| 0.06 | −0.0117 | −0.0107 | −0.0103 |
| 0.08 | −0.0126 | −0.0110 | −0.0102 |
| 0.10 | −0.0136 | −0.0113 | −0.0102 |
| 0.12 | −0.0147 | −0.0117 | −0.0101 |
| 0.14 | −0.0158 | −0.0121 | −0.0101 |
| 0.16 | −0.0168 | −0.0125 | −0.0101 |
| 0.18 | −0.0176 | −0.0131 | −0.0101 |
| 0.20 | −0.0182 | −0.0137 | −0.0101 |
| 0.22 | −0.0185 | −0.0144 | −0.0101 |
| 0.24 | −0.0185 | −0.0153 | −0.0101 |

Its rise is its mean move away from the gap at ±0.04 Å⁻¹, and a parabola has m/mₑ = 3.81 eV Å² × k² over that rise. These masses are the fitted series' at this one point, and the next section's average over all the warm carriers. A rise that is smaller than the fit's miss of 0.9 meV gives only a rough one.

| Along | Rise (meV) | Mass (mₑ) |
| --- | --- | --- |
| [−2 1 0] | 0.60 | 10 |
| [−1 −1 0] | 0.10 | flat |
| [−1 1 −2] | −0.10 | flat |

The band at the electrons' edge, in eV from that edge, through k = (0, 0, 0):

| Distance (Å⁻¹) | Along [−1 0 0] | Along [1 −2 0] | Along [−1 1 −2] |
| --- | --- | --- | --- |
| −0.24 | 0.4135 | 0.1246 | 0.1197 |
| −0.22 | 0.3539 | 0.1099 | 0.1058 |
| −0.20 | 0.2974 | 0.0950 | 0.0916 |
| −0.18 | 0.2444 | 0.0802 | 0.0774 |
| −0.16 | 0.1956 | 0.0657 | 0.0634 |
| −0.14 | 0.1514 | 0.0519 | 0.0502 |
| −0.12 | 0.1123 | 0.0392 | 0.0379 |
| −0.10 | 0.0786 | 0.0279 | 0.0269 |
| −0.08 | 0.0507 | 0.0182 | 0.0176 |
| −0.06 | 0.0287 | 0.0104 | 0.0100 |
| −0.04 | 0.0128 | 0.0047 | 0.0045 |
| −0.02 | 0.0032 | 0.0012 | 0.0011 |
| 0.00 | 0.0000 | 0.0000 | 0.0000 |
| 0.02 | 0.0032 | 0.0012 | 0.0011 |
| 0.04 | 0.0128 | 0.0047 | 0.0045 |
| 0.06 | 0.0287 | 0.0104 | 0.0100 |
| 0.08 | 0.0507 | 0.0182 | 0.0176 |
| 0.10 | 0.0786 | 0.0279 | 0.0269 |
| 0.12 | 0.1123 | 0.0392 | 0.0379 |
| 0.14 | 0.1514 | 0.0519 | 0.0502 |
| 0.16 | 0.1956 | 0.0657 | 0.0634 |
| 0.18 | 0.2444 | 0.0802 | 0.0774 |
| 0.20 | 0.2974 | 0.0950 | 0.0916 |
| 0.22 | 0.3539 | 0.1099 | 0.1058 |
| 0.24 | 0.4135 | 0.1246 | 0.1197 |

Its rises and masses are found in the same way.

| Along | Rise (meV) | Mass (mₑ) |
| --- | --- | --- |
| [−1 0 0] | 12.80 | 0.48 |
| [1 −2 0] | 4.70 | 1.3 |
| [−1 1 −2] | 4.50 | 1.4 |

### Effective masses

The mass that counts for conduction averages over every valley and band that the carriers occupy. With one time τ between collisions, σ = ne²τ/m, so the calculated σ/τ and n give the tensor 1/m without any knowledge of τ.

For holes at 300 K, BoltzTraP2 returned these densities and conductivities, with σ/τ in 10¹⁶ S/(m s):

| Fermi level into the band (eV) | Holes per cm³ | xx | xy | xz | yy | yz | zz |
| --- | --- | --- | --- | --- | --- | --- | --- |
| −0.320 | 1.42×10¹⁶ | 0.0017 | 0.0000 | −0.0003 | 0.0002 | 0.0000 | 0.0009 |
| −0.300 | 3.08×10¹⁶ | 0.0037 | 0.0000 | −0.0006 | 0.0005 | 0.0000 | 0.0020 |
| −0.280 | 6.69×10¹⁶ | 0.0081 | 0.0000 | −0.0013 | 0.0012 | 0.0000 | 0.0044 |
| −0.260 | 1.45×10¹⁷ | 0.0176 | 0.0000 | −0.0027 | 0.0025 | 0.0000 | 0.0094 |
| −0.240 | 3.14×10¹⁷ | 0.0381 | 0.0000 | −0.0059 | 0.0054 | 0.0000 | 0.0204 |
| −0.220 | 6.81×10¹⁷ | 0.0826 | 0.0000 | −0.0128 | 0.0117 | 0.0000 | 0.0443 |
| −0.200 | 1.48×10¹⁸ | 0.1790 | 0.0000 | −0.0277 | 0.0255 | 0.0000 | 0.0960 |
| −0.180 | 3.20×10¹⁸ | 0.3879 | 0.0000 | −0.0600 | 0.0552 | 0.0000 | 0.2081 |
| −0.160 | 6.93×10¹⁸ | 0.8402 | 0.0000 | −0.1300 | 0.1195 | 0.0000 | 0.4508 |
| −0.140 | 1.50×10¹⁹ | 1.8182 | 0.0000 | −0.2815 | 0.2587 | 0.0000 | 0.9754 |
| −0.120 | 3.24×10¹⁹ | 3.9268 | 0.0000 | −0.6085 | 0.5587 | 0.0000 | 2.1066 |
| −0.100 | 7.00×10¹⁹ | 8.4446 | −0.0001 | −1.3114 | 1.2019 | 0.0000 | 4.5306 |

Between those rows, the 1.0×10¹⁷ holes per cm³ of a net doping of 10¹⁷ have this σ/τ, in the same unit:

```
    0.012131     0.000000    -0.001876
    0.000000     0.001725     0.000000
   -0.001876     0.000000     0.006508
```

Dividing by ne²/mₑ = 0.2818, also in that unit, gives 1/m in 1/mₑ:

```
    0.04305     0.00000    -0.00666
    0.00000     0.00612     0.00000
   -0.00666     0.00000     0.02309
```

Its principal masses are 22 along [2 −1 0], over 30 along [−1 −1 0] and over 30 along [1 −1 2]. The conductivity mass of grains side by side is their harmonic mean, 41.5 mₑ, which says only that the band is flat and its carriers are localised. The Fermi level lies 0.270 eV from the edge, inside the gap, where one parabolic band of free electrons would hold 7.42×10¹⁴ per cm³. The density-of-states mass is therefore (1.00×10¹⁷/7.42×10¹⁴)^(2/3) = 26.3 mₑ.

With four different tenths of the k-points left out of the fit, though never the two at the edges, the conductivity mass is 41.80, 42.21, 42.63 and 41.55. Its largest change, 1.1 mₑ, is taken as the error from the sampling.

For electrons at 300 K, BoltzTraP2 returned these densities and conductivities, with σ/τ in 10¹⁶ S/(m s):

| Fermi level into the band (eV) | Electrons per cm³ | xx | xy | xz | yy | yz | zz |
| --- | --- | --- | --- | --- | --- | --- | --- |
| −0.200 | 1.15×10¹⁶ | 0.0246 | 0.0000 | −0.0147 | 0.0185 | 0.0000 | 0.0598 |
| −0.180 | 2.48×10¹⁶ | 0.0533 | 0.0000 | −0.0318 | 0.0401 | 0.0000 | 0.1296 |
| −0.160 | 5.38×10¹⁶ | 0.1156 | 0.0000 | −0.0689 | 0.0869 | 0.0000 | 0.2809 |
| −0.140 | 1.17×10¹⁷ | 0.2503 | 0.0000 | −0.1492 | 0.1882 | 0.0000 | 0.6083 |
| −0.120 | 2.52×10¹⁷ | 0.5417 | 0.0000 | −0.3228 | 0.4072 | 0.0000 | 1.3164 |
| −0.100 | 5.45×10¹⁷ | 1.1694 | 0.0000 | −0.6973 | 0.8789 | −0.0001 | 2.8428 |
| −0.080 | 1.17×10¹⁸ | 2.5131 | 0.0000 | −1.5004 | 1.8880 | −0.0001 | 6.1130 |
| −0.060 | 2.50×10¹⁸ | 5.3496 | 0.0000 | −3.2024 | 4.0152 | −0.0003 | 13.0288 |
| −0.040 | 5.24×10¹⁸ | 11.1727 | −0.0001 | −6.7244 | 8.3691 | −0.0006 | 27.2807 |
| −0.020 | 1.06×10¹⁹ | 22.5274 | −0.0002 | −13.7026 | 16.8089 | −0.0013 | 55.2841 |
| 0.000 | 2.05×10¹⁹ | 42.9044 | −0.0003 | −26.5996 | 31.7834 | −0.0026 | 106.2590 |
| +0.020 | 3.69×10¹⁹ | 75.6427 | −0.0005 | −48.3684 | 55.3583 | −0.0044 | 190.1690 |
| +0.040 | 6.16×10¹⁹ | 122.4050 | −0.0006 | −81.8576 | 87.9173 | −0.0055 | 314.5870 |
| +0.060 | 9.58×10¹⁹ | 182.8150 | −0.0011 | −129.7150 | 127.8000 | −0.0043 | 483.9390 |

Between those rows, the 1.0×10¹⁷ electrons per cm³ of a net doping of 10¹⁷ have this σ/τ, in the same unit:

```
    0.2148     0.0000    -0.1280
    0.0000     0.1615     0.0000
   -0.1280     0.0000     0.5220
```

Dividing by ne²/mₑ = 0.2818, also in that unit, gives 1/m in 1/mₑ:

```
    0.762     0.000    -0.454
    0.000     0.573     0.000
   -0.454     0.000     1.852
```

Its principal masses are 0.50 along [−1 0 0], 1.7 along [1 −2 0] and 1.7 along [1 −1 2]. The conductivity mass of grains side by side is their harmonic mean, 0.941 mₑ. The Fermi level lies 0.144 eV from the edge, inside the gap, where one parabolic band of free electrons would hold 9.56×10¹⁶ per cm³. The density-of-states mass is therefore (1.00×10¹⁷/9.56×10¹⁶)^(2/3) = 1.03 mₑ.

With four different tenths of the k-points left out of the fit, though never the two at the edges, the conductivity mass is 0.9411, 0.9408, 0.9410 and 0.9408. Its largest change, 3.0×10⁻⁴ mₑ, is taken as the error from the sampling. BoltzTraP2's four fits and sums, for both carriers, took 17 s on 4 CPUs (AMD EPYC).

Hotter carriers reach further from the edge, where a band is no longer a parabola and other valleys begin:

| Carriers | T (K) | Lightest | Middle | Heaviest | Conductivity mass | Density-of-states mass |
| --- | --- | --- | --- | --- | --- | --- |
| holes | 300 | 22.2 | over 30 | over 30 | over 30 | 26.3 |
| holes | 600 | 28.1 | over 30 | over 30 | over 30 | 19.3 |
| holes | 900 | over 30 | over 30 | over 30 | over 30 | 15.5 |
| electrons | 300 | 0.496 | 1.67 | 1.74 | 0.941 | 1.03 |
| electrons | 600 | 0.524 | 2.74 | 2.93 | 1.15 | 1.25 |
| electrons | 900 | 0.549 | 4.58 | 5.02 | 1.34 | 1.47 |

### The undoped crystal

A band holds carriers as N = 2(m kT/2πħ²)^(3/2) levels at its edge would, with m the density-of-states mass above. Heat then excites nᵢ = √(N_c N_v) exp(−E_g/2kT) of each kind. The gap is 4.020 + 3.346 = 7.366 eV, with the correction from the dielectric-dependent hybrid of r²SCAN, and is kept at its value for atoms at rest. Hybrids differ in how much exact exchange they mix in, and so in the gap. In the calculation of this polymorph's optics, HSE06 widens it by 5.206 − 4.011 = 1.195 eV. That would multiply nᵢ at 300 K by exp((3.346 − 1.195) eV/2kT), which is about 1.2×10¹⁸, and shows how uncertain nᵢ is.

| T (K) | N_c (per cm³) | N_v (per cm³) | E_g/2kT | nᵢ (per cm³) | Fermi level above the valence top (eV) |
| --- | --- | --- | --- | --- | --- |
| 300 | 2.62×10¹⁹ | 3.38×10²¹ | 142.46 | 4.03×10⁻⁴² | 3.746 |
| 600 | 9.89×10¹⁹ | 6.03×10²¹ | 71.23 | 8.98×10⁻¹¹ | 3.789 |
| 900 | 2.33×10²⁰ | 7.98×10²¹ | 47.49 | 3.25 | 3.820 |

### The Hall effect

With one kind of carrier alone, a Hall measurement gives n/r in place of the carriers' density n. With one time between collisions, the factor r is 1 for a single parabolic band, and departs from it where bands are warped or where light and heavy carriers conduct together. The sums were taken on a mesh of 99×63×63. For each carrier, S is the sum of v²(−∂f/∂E) along an axis, in 1/mₑ, and A is that of the slopes times the band's curvature in the plane of two axes, in 1/mₑ². For a field along axis 3, r₃ = A₁₂/(S₁S₂), and likewise for the others. None is given where the carriers would have to move along an axis with a mass over 3, since they would hop. A time that changes with energy would raise r. The fit and these sums took 13 s on 16 CPUs (AMD EPYC).

For electrons, axes 1, 2 and 3 lie along [−1 0 0], [1 −2 0] and [−1 1 −2].

| T (K) | Per cm³ | S₁ | S₂ | S₃ | A₂₃ | A₁₃ | A₁₂ | r₁ | r₂ | r₃ |
| --- | --- | --- | --- | --- | --- | --- | --- | --- | --- | --- |
| 300 | 10¹⁷ | 2.017 | 0.5979 | 0.5731 | 0.3595 | 1.164 | 1.214 | 1.05 | 1.01 | 1.01 |
| 300 | 10¹⁹ | 2.012 | 0.5865 | 0.5617 | 0.3469 | 1.138 | 1.188 | 1.05 | 1.01 | 1.01 |
| 300 | 10²⁰ | 1.969 | 0.4950 | 0.4694 | 0.2549 | 0.9347 | 0.9841 | 1.10 | 1.01 | 1.01 |
| 600 | 10¹⁷ | 1.906 | 0.3660 | 0.3409 | 0.1825 | 0.6777 | 0.7213 | 1.46 | 1.04 | 1.04 |
| 600 | 10¹⁹ | 1.903 | 0.3599 | 0.3348 | 0.1779 | 0.6649 | 0.7084 | 1.48 | 1.04 | 1.04 |
| 600 | 10²⁰ | 1.880 | 0.3110 | 0.2859 | 0.1427 | 0.5635 | 0.6056 | 1.60 | 1.05 | 1.04 |
| 900 | 10¹⁷ | 1.817 | 0.2214 | 0.1993 | 0.09737 | 0.3916 | 0.4241 | 2.21 | 1.08 | 1.07 |
| 900 | 10¹⁹ | 1.816 | 0.2189 | 0.1968 | 0.09575 | 0.3865 | 0.4188 | 2.22 | 1.08 | 1.07 |
| 900 | 10²⁰ | 1.804 | 0.1976 | 0.1758 | 0.08273 | 0.3440 | 0.3749 | 2.38 | 1.08 | 1.07 |

### Limits

A mass's error bar is its largest change when a tenth of the k-points is left out of the fit. That covers the sampling alone, and not the functional or the model. No Boltzmann mobility is given for holes. The holes' conductivity mass is over 3 electron masses, so they would go only about an atomic spacing between collisions, and band transport doesn't describe them. No Boltzmann mobility is given for electrons. It would need the static permittivity and the elastic constants of this cell from DFT. Whether the crystal can be doped is a question for its defects.
